# Simulated properties of SrVPo3, polymorph S1

The nominal charges in SrVPo3 are Sr +2, V +4 and Po -2. A structure search gave the polymorphs and their orderings their names. “The learned potential” is the interatomic potential of that search. PET-MAD and PET-OMat are open learned potentials, and are named wherever they're used. Our DFT code, like VASP, is a plane-wave DFT code. These logs supplement a report on the compound, whose other calculations supply the inputs that aren't derived here.

S1, an ordered state, as partly relaxed in r²SCAN+rVV10 with no U, in fractional coordinates:
P1; a 6.868, b 7.050, c 14.103, α 82.8, β 80.3, γ 90.0
Sr 0.045 0.782 0.375
Sr 0.449 0.719 0.621
Sr 0.959 0.216 0.629
Sr 0.551 0.283 0.380
V 0.711 0.126 0.998
V 0.283 0.870 0.003
V 0.715 0.627 0.999
V 0.277 0.375 0.003
Po 0.115 0.653 0.882
Po 0.380 0.585 0.142
Po 0.886 0.348 0.117
Po 0.631 0.412 0.861
Po 0.886 0.850 0.115
Po 0.623 0.910 0.858
Po 0.113 0.156 0.881
Po 0.366 0.090 0.141
Po 0.952 0.719 0.620
Po 0.545 0.783 0.376
Po 0.049 0.279 0.383
Po 0.461 0.217 0.616
Sr has 5 to 8 Po at 3.26–4.04 Å (uncounted ones from 3.99); V has 6 Po at 2.74–2.97 Å.
By those neighbours, the Sr polyhedra share corners and edges with one another and form sheets; the V polyhedra share edges with one another and form sheets. All the bonds between cations and anions together form a three-dimensional network.

A calculation below may use another cell or other axes, or relax the structure again.

## Elastic constants of SrVPo3, polymorph S1

The elastic tensor says how hard the crystal is to deform in each way, and so whether it is mechanically stable, how stiff a polycrystal or a film of it would be, and how fast sound travels in it. It is found here by straining the cell a little, relaxing the atoms and reading the stress.

### The set-up

The calculations are in VASP, with the projector augmented-wave method, plane waves up to 600 eV and r²SCAN+rVV10 with a Hubbard U of 2.2 eV on V's d shell (fitted to HSE06's moment). The cell has 20 atoms, and its k-mesh is 6×6×3, centred on Γ. Since it is treated as a metal, as this cell has no gap at rest in this functional, the levels are filled by linear tetrahedra, without Blöchl's correction and ignoring SIGMA, and the strains are twice the usual ones. Both lessen the swing of the shear constants with the mesh. There is no spin–orbit coupling. Every distorted cell keeps that mesh and the same Fourier grids, of which the finer is 100×108×216, so that the errors of the grids cancel between cells. VASP calculates one fixed geometry at a time, which is called a point, and a quasi-Newton optimiser outside it moves the atoms between points, with a first guess at the curvatures that it corrects as it goes. The U comes from a separate calculation on this compound, and is held fixed as the cell is strained. No error bar here covers its uncertainty. The spins are parallel, since no other order had been established for this structure in a cell of this size. The cell's moment is 9.60 μB, and the moments within the atoms' spheres are 2.48, 2.48, 2.48, 2.48 μB on V.

The U and these settings move the minimum a little, so the cell was relaxed again, from where an earlier relaxation had ended, and then the atoms alone. The points' volumes were 676.09, 689.69, 679.57, 679.25, 678.27, 676.41, 678.85, 678.83, 678.09, 677.21, 678.09, 678.32, 678.64, 678.95, 678.31, 678.24, 678.26, 678.51, 678.48, 678.48, 678.48, 678.48, 678.48, 678.48, 678.48, 678.48, 678.48, 678.48, 678.48 and 678.48 Å³. The second is a deliberate change, which tests the stress against the energy. A soft crystal's stress depends strongly on where its atoms sit, so the limit on forces is 3 meV/Å, or 6 after eight points. A relaxation that never meets its limits ends by calculating its best geometry again. VASP's input for the last of these points was:

```
ENCUT = 600
PREC = Normal
LASPH = True
GGA_COMPAT = False
LMAXMIX = 6
LREAL = False
ISIF = 2
ALGO = Normal
EDIFF = 1e-06
NELM = 100
NELMIN = 14
NBANDS = 176
ISMEAR = -4
SIGMA = 0.03
NGXF = 100
NGYF = 108
NGZF = 216
NGX = 48
NGY = 48
NGZ = 90
AMIX = 0.2
AMIX_MAG = 0.6
BMIX_MAG = 0.3
AMIN = 0.03
ISPIN = 2
MAGMOM = 1.703 1.711 1.651 1.689 0.0 0.0 0.0 0.0 0.0 0.0 0.0 0.0 0.0 0.0 0.0 0.0 0.0 0.0 0.0 0.0
LDAU = True
LDAUTYPE = 2
LDAUL = 2 -1 -1
LDAUU = 2.2 0.0 0.0
LDAUJ = 0 0 0
METAGGA = R2SCAN
LUSE_VDW = True
IVDW_NL = 2
BPARAM = 11.95
CPARAM = 0.0093
```

The run was last resumed at point 21, which starts the electrons afresh. There they settled in these cycles, whose columns are the step, the energy in eV, its change, the change of the band energy, the number of evaluations, and the residuals of the orbitals and of the density:

```
DAV:   1     0.871567213388E+04    0.87157E+04   -0.14452E+05 61308   0.477E+03
DAV:   2     0.239643570357E+04   -0.63192E+04   -0.60666E+04 51948   0.207E+03
DAV:   3    -0.163485557021E+03   -0.25599E+04   -0.24992E+04 66492   0.837E+02
DAV:   4    -0.841644774421E+03   -0.67816E+03   -0.65450E+03 80628   0.514E+02
DAV:   5    -0.953586614320E+03   -0.11194E+03   -0.10854E+03 80628   0.233E+02
DAV:   6    -0.967204237824E+03   -0.13618E+02   -0.13223E+02 80232   0.110E+02    0.563E+01
DAV:   7    -0.849929497476E+03    0.11727E+03   -0.10586E+02 64200   0.833E+01    0.163E+01
DAV:   8    -0.853336405360E+03   -0.34069E+01   -0.26694E+01 78828   0.331E+01    0.138E+01
DAV:   9    -0.854604696355E+03   -0.12683E+01   -0.59907E+00 76200   0.159E+01    0.916E+00
DAV:  10    -0.855541927772E+03   -0.93723E+00   -0.53910E+00 72024   0.107E+01    0.652E+00
DAV:  11    -0.855725498066E+03   -0.18357E+00   -0.15177E+00 75228   0.775E+00    0.441E+00
DAV:  12    -0.855986808121E+03   -0.26131E+00   -0.51423E-01 75108   0.542E+00    0.279E+00
DAV:  13    -0.856124520406E+03   -0.13771E+00   -0.28790E-01 70488   0.399E+00    0.181E+00
DAV:  14    -0.856189165471E+03   -0.64645E-01   -0.11692E-01 72948   0.243E+00    0.128E+00
DAV:  15    -0.856208003458E+03   -0.18838E-01   -0.27495E-02 71184   0.110E+00    0.974E-01
DAV:  16    -0.856213497716E+03   -0.54943E-02   -0.93996E-03 68052   0.755E-01    0.455E-01
DAV:  17    -0.856214364867E+03   -0.86715E-03   -0.56439E-03 74208   0.576E-01    0.227E-01
DAV:  18    -0.856215211590E+03   -0.84672E-03   -0.15401E-03 74232   0.287E-01    0.152E-01
DAV:  19    -0.856215303274E+03   -0.91684E-04   -0.31024E-04 75912   0.113E-01    0.120E-01
DAV:  20    -0.856215361898E+03   -0.58625E-04   -0.25251E-04 65652   0.127E-01    0.536E-02
DAV:  21    -0.856215384344E+03   -0.22445E-04   -0.17708E-04 69060   0.910E-02    0.511E-02
DAV:  22    -0.856215413970E+03   -0.29626E-04   -0.40214E-05 57864   0.427E-02    0.366E-02
DAV:  23    -0.856215449092E+03   -0.35122E-04   -0.35181E-05 56028   0.430E-02    0.216E-02
DAV:  24    -0.856215468963E+03   -0.19871E-04   -0.33865E-05 56244   0.377E-02    0.162E-02
DAV:  25    -0.856215482913E+03   -0.13950E-04   -0.24541E-05 48960   0.337E-02    0.144E-02
DAV:  26    -0.856215492155E+03   -0.92426E-05   -0.27234E-05 47724   0.293E-02    0.977E-03
DAV:  27    -0.856215496572E+03   -0.44162E-05   -0.13675E-05 45600   0.228E-02    0.741E-03
DAV:  28    -0.856215500426E+03   -0.38543E-05   -0.15840E-05 46236   0.225E-02    0.636E-03
DAV:  29    -0.856215503273E+03   -0.28473E-05   -0.74521E-06 38208   0.187E-02    0.415E-03
DAV:  30    -0.856215505087E+03   -0.18138E-05   -0.52594E-06 37788   0.131E-02    0.307E-03
DAV:  31    -0.856215506015E+03   -0.92842E-06   -0.24370E-06 32868   0.126E-02
```

For each point the next listing has VASP's last cycle, its energy in eV and its stress, and then the largest force. The stress is in kbar, in the order xx, yy, zz, xy, yz, zx, and is positive in compression. Below, stresses are multiplied by −0.1, to be in GPa and positive in tension, and are put in the order xx, yy, zz, yz, xz, xy.

```
point 1
DAV:  31    -0.856197097288E+03   -0.12086E-06   -0.16788E-06 29368   0.146E-02
   1 F= -.85619710E+03 E0= -.85619710E+03  d E =0.000000E+00  mag=     9.3772
  in kB       0.85463    -5.73379    -0.93189    -0.02599    -0.03264     1.18386
  largest force 62.3 meV/Å
point 2
DAV:  17    -0.856175049731E+03    0.63460E-06   -0.95752E-06 40336   0.233E-02
   1 F= -.85617505E+03 E0= -.85617505E+03  d E =0.000000E+00  mag=     9.3901
  in kB      -4.41072   -11.56476    -5.61492     0.00228    -0.04670     1.57238
  largest force 76.8 meV/Å
point 3
DAV:  32    -0.856200448025E+03    0.27146E-06   -0.23536E-06 33336   0.135E-02
   1 F= -.85620045E+03 E0= -.85620045E+03  d E =0.000000E+00  mag=     9.7070
  in kB      -6.32734     0.91622    -5.37825     0.00108     0.06358     0.33101
  largest force 64.4 meV/Å
point 4
DAV:  18    -0.856189356704E+03   -0.55823E-06   -0.85007E-07 31116   0.982E-03
   1 F= -.85618936E+03 E0= -.85618936E+03  d E =0.000000E+00  mag=     9.4247
  in kB       1.75020    -7.21603    -1.43098     0.15156    -0.02936    -0.72973
  largest force 145.9 meV/Å
point 5
DAV:  18    -0.856200425265E+03   -0.12769E-06   -0.50822E-07 30360   0.943E-03
   1 F= -.85620043E+03 E0= -.85620043E+03  d E =0.000000E+00  mag=     9.5200
  in kB      -2.67142    -4.18508    -2.38185    -0.20084     0.01803     0.11451
  largest force 286.8 meV/Å
point 6
DAV:  18    -0.856139521841E+03   -0.86404E-06   -0.38941E-06 38904   0.153E-02
   1 F= -.85613952E+03 E0= -.85613952E+03  d E =0.000000E+00  mag=     9.3182
  in kB       0.57357    -8.03086     0.70579     0.01355    -0.19150    -0.14462
  largest force 616.6 meV/Å
point 7
DAV:  19    -0.856206803300E+03   -0.88992E-06   -0.23624E-06 32376   0.130E-02
   1 F= -.85620680E+03 E0= -.85620680E+03  d E =0.000000E+00  mag=     9.5903
  in kB      -3.31100    -2.86810    -3.41076     0.29728     0.05449     0.05083
  largest force 151.8 meV/Å
point 8
DAV:  14    -0.856202236142E+03   -0.56644E-06   -0.26335E-06 33000   0.120E-02
   1 F= -.85620224E+03 E0= -.85620224E+03  d E =0.000000E+00  mag=     9.6159
  in kB      -3.55156    -2.04239    -4.02113    -0.14291     0.05173    -0.17442
  largest force 209.6 meV/Å
point 9
DAV:  14    -0.856210733062E+03   -0.29982E-06   -0.90769E-07 30156   0.101E-02
   1 F= -.85621073E+03 E0= -.85621073E+03  d E =0.000000E+00  mag=     9.5781
  in kB      -2.98476    -3.39292    -2.83032    -0.05011    -0.00380     0.00742
  largest force 162.1 meV/Å
point 10
DAV:  18    -0.856154284385E+03   -0.80146E-06   -0.24817E-06 33828   0.120E-02
   1 F= -.85615428E+03 E0= -.85615428E+03  d E =0.000000E+00  mag=     9.4988
  in kB      -2.31571    -3.61283    -1.70586    -0.51952     0.02780    -0.28766
  largest force 589.1 meV/Å
point 11
DAV:  32    -0.856210734577E+03   -0.56381E-06   -0.36530E-06 34464   0.154E-02
   1 F= -.85621073E+03 E0= -.85621073E+03  d E =0.000000E+00  mag=     9.5789
  in kB      -2.97000    -3.39734    -2.81697    -0.04977    -0.00665     0.00497
  largest force 162.9 meV/Å
point 12
DAV:  18    -0.856126465986E+03   -0.72878E-06   -0.12156E-06 31608   0.138E-02
   1 F= -.85612647E+03 E0= -.85612647E+03  d E =0.000000E+00  mag=     9.5116
  in kB      -2.82697    -2.43140    -2.65965    -0.03782     0.12126    -0.61544
  largest force 767.7 meV/Å
point 13
DAV:  18    -0.856213229396E+03   -0.71230E-06   -0.12960E-06 32100   0.120E-02
   1 F= -.85621323E+03 E0= -.85621323E+03  d E =0.000000E+00  mag=     9.5941
  in kB      -3.18016    -3.00444    -3.24894     0.10189     0.00793     0.15194
  largest force 122.5 meV/Å
point 14
DAV:  14    -0.856199206165E+03   -0.82664E-06   -0.40299E-06 35916   0.147E-02
   1 F= -.85619921E+03 E0= -.85619921E+03  d E =0.000000E+00  mag=     9.5898
  in kB      -3.48255    -2.48931    -3.58104    -0.06309     0.10143     0.00102
  largest force 290.7 meV/Å
point 15
DAV:  14    -0.856212295024E+03   -0.45850E-06   -0.20904E-06 33396   0.127E-02
   1 F= -.85621230E+03 E0= -.85621230E+03  d E =0.000000E+00  mag=     9.5916
  in kB      -3.05890    -3.16786    -3.09328    -0.12100     0.03599    -0.04734
  largest force 101.6 meV/Å
point 16
DAV:  11    -0.856213857445E+03   -0.30273E-06   -0.13921E-06 32628   0.201E-02
   1 F= -.85621386E+03 E0= -.85621386E+03  d E =0.000000E+00  mag=     9.5884
  in kB      -2.80847    -3.43011    -2.94062     0.02665    -0.00847    -0.14733
  largest force 109.3 meV/Å
point 17
DAV:  11    -0.856215122403E+03   -0.43771E-06   -0.85625E-07 30636   0.161E-02
   1 F= -.85621512E+03 E0= -.85621512E+03  d E =0.000000E+00  mag=     9.6017
  in kB      -3.26155    -2.77688    -3.11644    -0.06971     0.01995     0.00720
  largest force 41.3 meV/Å
point 18
DAV:   9    -0.856215384366E+03    0.40048E-06   -0.65155E-06 43188   0.309E-02
   1 F= -.85621538E+03 E0= -.85621538E+03  d E =0.000000E+00  mag=     9.5949
  in kB      -2.85806    -3.10690    -2.99551     0.03530     0.04304     0.03825
  largest force 56.2 meV/Å
point 19
DAV:  10    -0.856215735799E+03   -0.42762E-06   -0.10888E-06 31992   0.115E-02
   1 F= -.85621574E+03 E0= -.85621574E+03  d E =0.000000E+00  mag=     9.6005
  in kB      -3.20285    -3.18740    -3.13905    -0.00521     0.02387    -0.01011
  largest force 12.0 meV/Å
point 20
DAV:   5    -0.856215735836E+03   -0.31920E-07   -0.88553E-07 26208   0.107E-02
   1 F= -.85621574E+03 E0= -.85621574E+03  d E =0.000000E+00  mag=     9.6004
  in kB      -3.17389    -3.16158    -3.11011    -0.00679     0.02398    -0.01002
  largest force 8.5 meV/Å
point 21
DAV:  31    -0.856215506015E+03   -0.92842E-06   -0.24370E-06 32868   0.126E-02
   1 F= -.85621551E+03 E0= -.85621551E+03  d E =0.000000E+00  mag=     9.5998
  in kB      -3.12245    -3.10934    -3.03619     0.01367     0.06886     0.01529
  largest force 41.8 meV/Å
point 22
DAV:  14    -0.856205864612E+03   -0.31120E-06   -0.10899E-06 31248   0.121E-02
   1 F= -.85620586E+03 E0= -.85620586E+03  d E =0.000000E+00  mag=     9.5902
  in kB      -3.13896    -3.13429    -3.09533    -0.00309     0.12045    -0.14689
  largest force 262.7 meV/Å
point 23
DAV:  11    -0.856215772774E+03   -0.80907E-06   -0.10650E-06 33960   0.160E-02
   1 F= -.85621577E+03 E0= -.85621577E+03  d E =0.000000E+00  mag=     9.6014
  in kB      -3.16558    -3.13739    -3.06742     0.00783     0.07969    -0.00134
  largest force 11.5 meV/Å
point 24
DAV:   9    -0.856215631015E+03    0.42428E-06   -0.54476E-06 46596   0.235E-02
   1 F= -.85621563E+03 E0= -.85621563E+03  d E =0.000000E+00  mag=     9.6001
  in kB      -3.16014    -3.14517    -3.10141     0.01063     0.09412    -0.00730
  largest force 32.6 meV/Å
point 25
DAV:  14    -0.856215775365E+03   -0.21268E-07   -0.22543E-07 26184   0.706E-03
   1 F= -.85621578E+03 E0= -.85621578E+03  d E =0.000000E+00  mag=     9.6001
  in kB      -3.16303    -3.14573    -3.09437     0.01228     0.09234     0.00235
  largest force 10.1 meV/Å
point 26
DAV:  14    -0.856215766370E+03   -0.17171E-07   -0.13991E-07 25128   0.502E-03
   1 F= -.85621577E+03 E0= -.85621577E+03  d E =0.000000E+00  mag=     9.5998
  in kB      -3.15329    -3.13770    -3.09332     0.01154     0.09601    -0.00061
  largest force 16.1 meV/Å
point 27
DAV:  14    -0.856215749644E+03   -0.25830E-07   -0.15065E-07 25608   0.553E-03
   1 F= -.85621575E+03 E0= -.85621575E+03  d E =0.000000E+00  mag=     9.6010
  in kB      -3.15643    -3.13912    -3.07391     0.01144     0.08594     0.00838
  largest force 19.9 meV/Å
point 28
DAV:  14    -0.856215782319E+03   -0.24818E-07   -0.23080E-07 25800   0.568E-03
   1 F= -.85621578E+03 E0= -.85621578E+03  d E =0.000000E+00  mag=     9.6004
  in kB      -3.16421    -3.14813    -3.08955     0.01008     0.08927     0.00023
  largest force 8.6 meV/Å
point 29
DAV:  14    -0.856215802508E+03   -0.13759E-07   -0.16344E-07 24564   0.547E-03
   1 F= -.85621580E+03 E0= -.85621580E+03  d E =0.000000E+00  mag=     9.6001
  in kB      -3.15601    -3.13566    -3.08145     0.01134     0.08940     0.00768
  largest force 5.0 meV/Å
point 30
DAV:  14    -0.856215802584E+03   -0.27067E-08   -0.42054E-08 23868   0.247E-03
   1 F= -.85621580E+03 E0= -.85621580E+03  d E =0.000000E+00  mag=     9.6001
  in kB      -3.15547    -3.13525    -3.08071     0.01134     0.08940     0.00776
  largest force 3.9 meV/Å
```

The last point's cell, and its atoms' positions in Å and forces in eV/Å, follow. The atoms are in the order 4 V, 4 Sr and 12 Po.

```
  volume of cell :      678.48
      direct lattice vectors                 reciprocal lattice vectors
     7.112353200 -0.001973600  0.137642200     0.141133275  0.000373889 -0.027527641
     0.001891800  6.830193800  0.102469100     0.000430743  0.146710969 -0.020154045
     2.735010900  1.921834500 14.048410400    -0.001385924 -0.001073773  0.071599142

 POSITION                                       TOTAL-FORCE (eV/Angst)
 -----------------------------------------------------------------------------------
      5.28533      0.85579      0.14398         0.000619     -0.003193     -0.002054
      4.56503      7.91619     14.14390        -0.000081      0.002080      0.002273
      8.08517      6.19348     14.19193        -0.000935     -0.001812     -0.003204
      1.76249      2.57786      0.09878        -0.000546      0.002089      0.001644
      1.39931      6.09890      5.31454         0.000808     -0.000123      0.001066
      4.92347      6.02890      8.88362         0.001266     -0.000109      0.000076
      8.45126      2.61851      8.97143         0.000363      0.000290      0.000646
      4.92530      2.68945      5.40534         0.000237      0.000588      0.000823
      3.27106      6.23300     12.23093        -0.000421     -0.000722     -0.000847
      3.09076      4.25626      2.00346        -0.000204     -0.000483     -0.000244
      6.57693      2.53888      2.05865         0.000767      0.000297      0.001049
      6.75548      4.51473     12.28714         0.000324      0.000846     -0.000636
      6.66391      5.95222      2.05636         0.000791      0.000503     -0.000418
      6.82019      7.92957     12.30185         0.000296      0.000105      0.000155
      3.18619      2.81973     12.23204        -0.001057     -0.001034     -0.000882
      3.03110      0.84110      1.98664        -0.000547     -0.000620     -0.001209
      8.48456      6.03691      8.82295        -0.000900     -0.000165     -0.000005
      4.91848      6.10398      5.51250        -0.000685     -0.000009     -0.000004
      1.36535      2.68028      5.46408         0.000008      0.000819      0.000519
      4.93119      2.61481      8.77510        -0.000104      0.000654      0.001251
 -----------------------------------------------------------------------------------
    total drift:                               -0.001813     -0.005149     -0.000154
```

This is the unstrained structure of polymorph S1. Reduced by its symmetry, with the conventional cell in Å and degrees and one atom of each site, it is:

```
P1; a 6.831, b 7.114, c 14.441, α 78.0, β 81.5, γ 90.0
Sr 0.212 0.947 0.628
Sr 0.292 0.547 0.377
Sr 0.793 0.053 0.372
Sr 0.712 0.453 0.623
V 0.875 0.258 0.998
V 0.122 0.742 0.002
V 0.374 0.247 0.002
V 0.623 0.753 0.998
Po 0.331 0.873 0.136
Po 0.415 0.617 0.865
Po 0.666 0.127 0.864
Po 0.582 0.383 0.134
Po 0.165 0.114 0.868
Po 0.082 0.373 0.137
Po 0.831 0.886 0.132
Po 0.915 0.627 0.863
Po 0.288 0.043 0.387
Po 0.213 0.455 0.619
Po 0.716 0.957 0.614
Po 0.791 0.545 0.381
Sr has 6 or 7 Po at 3.37–3.94 Å; V has 6 Po at 2.86–2.93 Å.
```

Tensors and directions refer to the Cartesian frame of the conventional cell's vectors. In it the conventional cell's vectors, in Å, are:

```
a = -0.0019 -6.8302 -0.1025
b = -7.1124 0.0020 -0.1376
c = -2.7350 -1.9218 -14.0484
```

### The strained cells

Hooke's law in Voigt's notation is σ = C ε, where the indices 1 to 6 stand for xx, yy, zz, yz, xz and xy, and a shear is the engineering strain, twice the tensor's entry. The symmetry of this cell leaves 21 independent constants. Each strain gives six stresses, and 6 strains fix them all. Each is taken with both signs, and half the difference of the two stresses is used, which cancels the stress at rest and the term of second order. In each run the first point has the atoms carried along by the strain, and the later ones relax them at a fixed cell. The last geometry is calculated again, from its own orbitals, since the stress settles later than the energy. The forces' change between such repeats is their noise, and can take them a little over the limit.

Strain 1 is ε₄ = 3%.

```
point 1
DAV:  31    -0.856178282685E+03   -0.96387E-06   -0.36933E-06 36012   0.143E-02
   1 F= -.85617828E+03 E0= -.85617828E+03  d E =0.000000E+00  mag=     9.5921
  in kB      -2.90517    -2.95881    -2.68678    -2.36123    -5.97852     0.27903
  largest force 169.4 meV/Å
point 2
DAV:  17    -0.856213150885E+03   -0.54504E-06   -0.12016E-06 31620   0.116E-02
   1 F= -.85621315E+03 E0= -.85621315E+03  d E =0.000000E+00  mag=     9.6020
  in kB      -3.08718    -3.29037    -2.59286    -0.01595     0.09110     0.19755
  largest force 90.7 meV/Å
point 3
DAV:  18    -0.856180505539E+03   -0.75836E-06   -0.20055E-06 34368   0.121E-02
   1 F= -.85618051E+03 E0= -.85618051E+03  d E =0.000000E+00  mag=     9.6289
  in kB      -2.81176    -3.64810    -2.04349     0.56324     1.34139    -0.17365
  largest force 376.8 meV/Å
point 4
DAV:  18    -0.856214676216E+03   -0.46752E-06   -0.21940E-06 34476   0.105E-02
   1 F= -.85621468E+03 E0= -.85621468E+03  d E =0.000000E+00  mag=     9.6295
  in kB      -3.11077    -3.78399    -2.96218    -0.06476     0.01314    -0.36105
  largest force 90.1 meV/Å
point 5
DAV:  14    -0.856210901666E+03   -0.42847E-06   -0.13994E-06 30540   0.106E-02
   1 F= -.85621090E+03 E0= -.85621090E+03  d E =0.000000E+00  mag=     9.6428
  in kB      -3.19055    -3.99591    -3.07370    -0.13914    -0.14532    -0.43554
  largest force 178.5 meV/Å
point 6
DAV:  14    -0.856216221075E+03   -0.57618E-07   -0.41324E-07 28224   0.813E-03
   1 F= -.85621622E+03 E0= -.85621622E+03  d E =0.000000E+00  mag=     9.6247
  in kB      -3.14346    -3.60371    -2.78595    -0.07903    -0.01666    -0.09901
  largest force 25.1 meV/Å
point 7
DAV:  14    -0.856215005142E+03   -0.76878E-07   -0.47683E-07 28212   0.830E-03
   1 F= -.85621501E+03 E0= -.85621501E+03  d E =0.000000E+00  mag=     9.6189
  in kB      -3.13695    -3.52083    -2.73209    -0.07375     0.02334     0.00182
  largest force 81.9 meV/Å
point 8
DAV:  14    -0.856216387766E+03   -0.22526E-07   -0.33092E-07 27132   0.826E-03
   1 F= -.85621639E+03 E0= -.85621639E+03  d E =0.000000E+00  mag=     9.6250
  in kB      -3.13771    -3.60169    -2.78997    -0.08922    -0.02856    -0.08925
  largest force 18.4 meV/Å
point 9
DAV:  14    -0.856216492685E+03   -0.28311E-07   -0.17144E-07 26208   0.624E-03
   1 F= -.85621649E+03 E0= -.85621649E+03  d E =0.000000E+00  mag=     9.6251
  in kB      -3.13288    -3.64163    -2.82379    -0.09217    -0.00685    -0.13991
  largest force 11.3 meV/Å
point 10
DAV:  14    -0.856216523484E+03   -0.16764E-07   -0.12663E-07 24492   0.517E-03
   1 F= -.85621652E+03 E0= -.85621652E+03  d E =0.000000E+00  mag=     9.6245
  in kB      -3.13989    -3.59495    -2.77500    -0.08265     0.02016    -0.08223
  largest force 8.5 meV/Å
point 11
DAV:  14    -0.856216497330E+03   -0.34161E-07   -0.13587E-07 25356   0.519E-03
   1 F= -.85621650E+03 E0= -.85621650E+03  d E =0.000000E+00  mag=     9.6231
  in kB      -3.13212    -3.58732    -2.77047    -0.07876     0.02265    -0.06496
  largest force 18.1 meV/Å
point 12
DAV:  14    -0.856216536340E+03   -0.16902E-07   -0.13201E-07 24684   0.473E-03
   1 F= -.85621654E+03 E0= -.85621654E+03  d E =0.000000E+00  mag=     9.6244
  in kB      -3.12938    -3.60877    -2.78366    -0.08737     0.01189    -0.10465
  largest force 8.3 meV/Å
point 13
DAV:  14    -0.856216533215E+03   -0.12406E-07   -0.13097E-07 24228   0.510E-03
   1 F= -.85621653E+03 E0= -.85621653E+03  d E =0.000000E+00  mag=     9.6242
  in kB      -3.13143    -3.60034    -2.77039    -0.08227     0.02375    -0.09290
  largest force 7.2 meV/Å
point 14
DAV:  32    -0.856216532421E+03   -0.46290E-06   -0.20686E-06 32556   0.121E-02
   1 F= -.85621653E+03 E0= -.85621653E+03  d E =0.000000E+00  mag=     9.6243
  in kB      -3.13259    -3.59873    -2.76508    -0.08258     0.02285    -0.09378
  largest force 5.4 meV/Å
point 15
DAV:  14    -0.856216533192E+03   -0.14552E-07   -0.88859E-08 26160   0.332E-03
   1 F= -.85621653E+03 E0= -.85621653E+03  d E =0.000000E+00  mag=     9.6242
  in kB      -3.13165    -3.60064    -2.77054    -0.08204     0.02362    -0.09296
  largest force 4.9 meV/Å
```

The last point's cell, positions and forces are:

```
  volume of cell :      678.33
      direct lattice vectors                 reciprocal lattice vectors
     7.112353200  0.000091000  0.137612600     0.141133275  0.000786981 -0.027539446
     0.001891800  6.831730800  0.204922000     0.000430744  0.147046366 -0.022359741
     2.735010900  2.132560700 14.077237900    -0.001385924 -0.002148243  0.071631366

 POSITION                                       TOTAL-FORCE (eV/Angst)
 -----------------------------------------------------------------------------------
      5.28379      0.84934      0.15792         0.002930      0.002574      0.002533
      4.56366      8.13049     14.26041         0.002491      0.002607      0.000571
      8.09142      6.40032     14.28111         0.003607     -0.002972     -0.001035
      1.75349      2.58054      0.13976         0.002119     -0.002493      0.003632
      1.39423      6.23255      5.41528        -0.000349      0.000191      0.000141
      4.92632      6.11501      8.98235        -0.000186      0.000436     -0.000154
      8.45975      2.70722      9.00234        -0.000120     -0.000004     -0.000463
      4.92635      2.82627      5.44017        -0.000413      0.000398     -0.000402
      3.27320      6.47621     12.32060        -0.001699      0.000507     -0.001273
      3.09814      4.23082      2.05937        -0.000909     -0.000005      0.000142
      6.57303      2.50437      2.09931        -0.001737     -0.000708     -0.001863
      6.74683      4.74926     12.36162         0.000361      0.000532      0.000619
      6.66593      5.92046      2.14669        -0.000782      0.000316      0.001092
      6.82591      8.16512     12.42168        -0.003275     -0.000775     -0.001539
      3.18205      3.06014     12.27193        -0.000317     -0.000779      0.000246
      3.02307      0.81445      1.99735        -0.001277      0.000494     -0.000726
      8.48949      6.12921      8.92138         0.000008     -0.000419     -0.000158
      4.91822      6.24012      5.61388        -0.000116      0.000331     -0.000630
      1.36362      2.81014      5.49795        -0.000078      0.000336     -0.000408
      4.93405      2.70182      8.80665        -0.000259     -0.000568     -0.000327
 -----------------------------------------------------------------------------------
    total drift:                                0.001015      0.000410      0.002039
```

Strain 1 reversed is ε₄ = −3%.

```
point 1
DAV:  32    -0.856175971612E+03   -0.34571E-06   -0.22486E-06 34140   0.106E-02
   1 F= -.85617597E+03 E0= -.85617597E+03  d E =0.000000E+00  mag=     9.5796
  in kB      -3.02796    -2.71629    -2.77484     2.37693     6.18256     0.25901
  largest force 168.1 meV/Å
point 2
DAV:  16    -0.856211332198E+03   -0.19051E-06   -0.14620E-06 33852   0.102E-02
   1 F= -.85621133E+03 E0= -.85621133E+03  d E =0.000000E+00  mag=     9.5669
  in kB      -3.00668    -2.38993    -2.68194     0.04873     0.12709     0.42284
  largest force 90.4 meV/Å
point 3
DAV:  18    -0.856157253940E+03   -0.74734E-06   -0.22046E-06 33696   0.107E-02
   1 F= -.85615725E+03 E0= -.85615725E+03  d E =0.000000E+00  mag=     9.5138
  in kB      -2.81323    -2.58150    -2.99172    -0.66044    -1.18933    -0.54200
  largest force 452.6 meV/Å
point 4
DAV:  31    -0.856211332819E+03   -0.23215E-06   -0.17337E-06 32124   0.108E-02
   1 F= -.85621133E+03 E0= -.85621133E+03  d E =0.000000E+00  mag=     9.5675
  in kB      -3.02651    -2.41370    -2.70507     0.04418     0.13035     0.41859
  largest force 91.0 meV/Å
point 5
DAV:  18    -0.856153733698E+03   -0.62904E-06   -0.16539E-06 31428   0.126E-02
   1 F= -.85615373E+03 E0= -.85615373E+03  d E =0.000000E+00  mag=     9.5130
  in kB      -2.84690    -2.75389    -3.06666     0.00962     0.57164    -0.77068
  largest force 492.5 meV/Å
point 6
DAV:  17    -0.856213080816E+03   -0.75396E-06   -0.33123E-06 34920   0.109E-02
   1 F= -.85621308E+03 E0= -.85621308E+03  d E =0.000000E+00  mag=     9.5720
  in kB      -3.10242    -2.86891    -3.31154     0.11000     0.32598    -0.07355
  largest force 51.6 meV/Å
point 7
DAV:  14    -0.856210588567E+03   -0.96501E-07   -0.52086E-07 29316   0.853E-03
   1 F= -.85621059E+03 E0= -.85621059E+03  d E =0.000000E+00  mag=     9.5778
  in kB      -3.13988    -3.04755    -3.53683     0.12355     0.26337    -0.30501
  largest force 133.4 meV/Å
point 8
DAV:  14    -0.856213896475E+03   -0.78107E-07   -0.30436E-07 27984   0.656E-03
   1 F= -.85621390E+03 E0= -.85621390E+03  d E =0.000000E+00  mag=     9.5732
  in kB      -3.11267    -2.79709    -3.22753     0.10706     0.28330     0.01325
  largest force 20.7 meV/Å
point 9
DAV:  14    -0.856213277487E+03   -0.15883E-07   -0.31547E-07 26988   0.800E-03
   1 F= -.85621328E+03 E0= -.85621328E+03  d E =0.000000E+00  mag=     9.5686
  in kB      -3.10320    -2.67249    -3.08042     0.08759     0.18427     0.13515
  largest force 64.9 meV/Å
point 10
DAV:  14    -0.856214056225E+03   -0.10878E-07   -0.27814E-07 26868   0.822E-03
   1 F= -.85621406E+03 E0= -.85621406E+03  d E =0.000000E+00  mag=     9.5717
  in kB      -3.10494    -2.77177    -3.19731     0.10076     0.25395     0.03533
  largest force 7.2 meV/Å
point 11
DAV:  14    -0.856214175743E+03   -0.30464E-07   -0.16887E-07 25980   0.642E-03
   1 F= -.85621418E+03 E0= -.85621418E+03  d E =0.000000E+00  mag=     9.5725
  in kB      -3.10265    -2.77599    -3.19225     0.09212     0.19219     0.01460
  largest force 5.9 meV/Å
point 12
DAV:  14    -0.856214175805E+03   -0.35579E-08   -0.27744E-08 24000   0.216E-03
   1 F= -.85621418E+03 E0= -.85621418E+03  d E =0.000000E+00  mag=     9.5725
  in kB      -3.10148    -2.77482    -3.19089     0.09194     0.19168     0.01445
  largest force 5.9 meV/Å
```

The last point's cell, positions and forces are:

```
  volume of cell :      678.33
      direct lattice vectors                 reciprocal lattice vectors
     7.112353200 -0.004038200  0.137671800     0.141133275 -0.000039034 -0.027528227
     0.001891800  6.828656800  0.000016200     0.000430742  0.146441607 -0.017957420
     2.735010900  1.711108300 14.019582900    -0.001385924  0.000000214  0.071599145

 POSITION                                       TOTAL-FORCE (eV/Angst)
 -----------------------------------------------------------------------------------
      5.28906      0.85710      0.12752        -0.002039     -0.002088     -0.000796
      4.56300      7.69768     14.02889        -0.005190      0.002391      0.001396
      8.07928      5.98291     14.10142         0.003423      0.000905      0.000063
      1.76875      2.57124      0.05673         0.003350     -0.000312     -0.000978
      1.40148      5.97438      5.21908        -0.000059      0.000238     -0.000508
      4.92270      5.94514      8.79017        -0.000200     -0.000161      0.001098
      8.44675      2.53302      8.93775        -0.000175      0.000130     -0.000542
      4.92526      2.56277      5.36741        -0.000343     -0.000259     -0.000587
      3.26822      5.98591     12.14024        -0.001478     -0.001083      0.001586
      3.08351      4.27708      1.94419        -0.002575     -0.001154      0.000927
      6.58133      2.56930      2.01740        -0.001229      0.001853     -0.000942
      6.76466      4.27681     12.21402        -0.000310     -0.000386      0.000036
      6.66100      5.98046      1.96712         0.000911     -0.001359     -0.001342
      6.81196      7.69064     12.18433         0.002495      0.001181     -0.000343
      3.18982      2.57457     12.18940         0.002366     -0.001431      0.001252
      3.03986      0.86326      1.97218        -0.000268      0.000218      0.000015
      8.48242      5.94666      8.72835         0.000790      0.003069      0.000719
      4.91820      5.97816      5.41900         0.000722     -0.002702      0.000412
      1.36533      2.56045      5.42844        -0.000489     -0.002560     -0.000627
      4.93000      2.52974      8.73907         0.000297      0.003509     -0.000838
 -----------------------------------------------------------------------------------
    total drift:                               -0.000628     -0.008838     -0.002888
```

Strain 2 is ε₅ = 3%.

```
point 1
DAV:  32    -0.856168323759E+03   -0.23302E-06   -0.60664E-06 37968   0.132E-02
   1 F= -.85616832E+03 E0= -.85616832E+03  d E =0.000000E+00  mag=     9.7040
  in kB      -0.24400    -6.20349    -3.70816     0.09473     0.14246    -7.54215
  largest force 187.8 meV/Å
point 2
DAV:  16    -0.856196235597E+03   -0.97184E-06   -0.49322E-06 37572   0.175E-02
   1 F= -.85619624E+03 E0= -.85619624E+03  d E =0.000000E+00  mag=     9.4701
  in kB      -2.59315    -0.40879    -0.53853    -0.09147    -0.02144     1.51064
  largest force 121.0 meV/Å
point 3
DAV:  14    -0.856183779464E+03   -0.74628E-06   -0.31899E-06 34356   0.166E-02
   1 F= -.85618378E+03 E0= -.85618378E+03  d E =0.000000E+00  mag=     9.5259
  in kB      -2.35929    -2.25905    -2.25117    -0.06645     0.06481    -0.93140
  largest force 303.4 meV/Å
point 4
DAV:  14    -0.856205743956E+03   -0.79118E-06   -0.35537E-06 34524   0.140E-02
   1 F= -.85620574E+03 E0= -.85620574E+03  d E =0.000000E+00  mag=     9.5298
  in kB      -2.60272    -2.00650    -2.07305    -0.05385    -0.00972    -0.21590
  largest force 47.2 meV/Å
point 5
DAV:  14    -0.856206745661E+03   -0.13028E-06   -0.86304E-07 28980   0.869E-03
   1 F= -.85620675E+03 E0= -.85620675E+03  d E =0.000000E+00  mag=     9.5586
  in kB      -2.35627    -2.79734    -2.68915    -0.05211    -0.00803    -1.31833
  largest force 73.7 meV/Å
point 6
DAV:  14    -0.856198135581E+03   -0.49461E-06   -0.28285E-06 33840   0.101E-02
   1 F= -.85619814E+03 E0= -.85619814E+03  d E =0.000000E+00  mag=     9.5804
  in kB      -2.03992    -3.34567    -2.86936    -0.02511    -0.02580    -2.29985
  largest force 208.3 meV/Å
point 7
DAV:  14    -0.856207468753E+03   -0.52659E-06   -0.29621E-06 33276   0.979E-03
   1 F= -.85620747E+03 E0= -.85620747E+03  d E =0.000000E+00  mag=     9.5640
  in kB      -2.27083    -2.77704    -2.51896    -0.02980     0.00343    -1.39654
  largest force 30.1 meV/Å
point 8
DAV:  14    -0.856207530882E+03   -0.45366E-07   -0.25057E-07 26304   0.706E-03
   1 F= -.85620753E+03 E0= -.85620753E+03  d E =0.000000E+00  mag=     9.5574
  in kB      -2.28947    -2.67112    -2.47435    -0.03475     0.02302    -1.24934
  largest force 25.9 meV/Å
point 9
DAV:  14    -0.856207460275E+03   -0.81345E-08   -0.17598E-07 26532   0.606E-03
   1 F= -.85620746E+03 E0= -.85620746E+03  d E =0.000000E+00  mag=     9.5595
  in kB      -2.28367    -2.69604    -2.48608    -0.04343    -0.01822    -1.27081
  largest force 33.5 meV/Å
point 10
DAV:  14    -0.856207644370E+03   -0.67012E-08   -0.15538E-07 26340   0.570E-03
   1 F= -.85620764E+03 E0= -.85620764E+03  d E =0.000000E+00  mag=     9.5594
  in kB      -2.28047    -2.70092    -2.49426    -0.03422     0.01705    -1.28638
  largest force 10.4 meV/Å
point 11
DAV:  14    -0.856207667757E+03   -0.10303E-07   -0.12642E-07 25524   0.571E-03
   1 F= -.85620767E+03 E0= -.85620767E+03  d E =0.000000E+00  mag=     9.5612
  in kB      -2.25876    -2.72635    -2.48334    -0.03731    -0.00113    -1.33696
  largest force 14.2 meV/Å
point 12
DAV:  14    -0.856207678143E+03   -0.13337E-07   -0.85568E-08 23784   0.405E-03
   1 F= -.85620768E+03 E0= -.85620768E+03  d E =0.000000E+00  mag=     9.5609
  in kB      -2.25969    -2.71381    -2.48178    -0.03699     0.00201    -1.32494
  largest force 8.1 meV/Å
point 13
DAV:  14    -0.856207683312E+03   -0.13461E-07   -0.12653E-07 24144   0.561E-03
   1 F= -.85620768E+03 E0= -.85620768E+03  d E =0.000000E+00  mag=     9.5607
  in kB      -2.26113    -2.71249    -2.48682    -0.03664     0.00276    -1.32246
  largest force 3.8 meV/Å
point 14
DAV:  14    -0.856207683324E+03   -0.46930E-08   -0.39512E-08 23544   0.259E-03
   1 F= -.85620768E+03 E0= -.85620768E+03  d E =0.000000E+00  mag=     9.5607
  in kB      -2.26040    -2.71145    -2.48542    -0.03663     0.00277    -1.32227
  largest force 2.3 meV/Å
```

The last point's cell, positions and forces are:

```
  volume of cell :      678.33
      direct lattice vectors                 reciprocal lattice vectors
     7.114417800 -0.001973600  0.244327500     0.141578046  0.000373890 -0.029651312
     0.003428800  6.830193800  0.102497500     0.000733219  0.146710969 -0.020165043
     2.945737100  1.921834500 14.089435600    -0.002460465 -0.001073773  0.071636049

 POSITION                                       TOTAL-FORCE (eV/Angst)
 -----------------------------------------------------------------------------------
      5.28680      0.84912      0.23208        -0.000532     -0.000549     -0.001221
      4.77734      7.91251     14.20394        -0.000011      0.000546      0.000807
      8.29372      6.18725     14.30710        -0.001436      0.001773     -0.000108
      1.76883      2.57403      0.13070         0.001227      0.000004      0.000538
      1.49146      6.10397      5.32251         0.000265      0.000123      0.000084
      5.05154      6.03632      8.94699        -0.000533     -0.000174     -0.000311
      8.57304      2.62888      9.11116         0.000283     -0.000109      0.000088
      5.01208      2.69692      5.49006         0.000109     -0.000248      0.000131
      3.50390      6.22525     12.28227        -0.000314     -0.000599     -0.001279
      3.06623      4.25785      2.04628         0.000913     -0.000332      0.000201
      6.55884      2.53619      2.15477         0.000734      0.000281      0.000884
      6.99580      4.50352     12.39135        -0.000936     -0.000395     -0.000536
      6.64179      5.94467      2.14691         0.000029     -0.000332     -0.000449
      7.05779      7.92915     12.40515         0.000553     -0.000496      0.000024
      3.42207      2.81701     12.28951        -0.000061     -0.000091     -0.000431
      3.00666      0.83182      2.03139        -0.000475     -0.000357     -0.000790
      8.62215      6.04792      8.93982         0.000342      0.000213      0.000969
      5.00152      6.11244      5.57954        -0.000338      0.000577      0.001294
      1.44193      2.68474      5.49492         0.000588     -0.000252      0.000670
      5.06235      2.62101      8.85619        -0.000408      0.000416     -0.000565
 -----------------------------------------------------------------------------------
    total drift:                               -0.001642     -0.002160     -0.002433
```

Strain 2 reversed is ε₅ = −3%.

```
point 1
DAV:  30    -0.856168540093E+03   -0.28609E-06   -0.11350E-06 31572   0.108E-02
   1 F= -.85616854E+03 E0= -.85616854E+03  d E =0.000000E+00  mag=     9.4938
  in kB      -5.21992     0.47784    -1.53726    -0.05075     0.12099     7.33431
  largest force 191.0 meV/Å
point 2
DAV:  20    -0.856193332556E+03   -0.53332E-06   -0.37455E-06 35808   0.129E-02
   1 F= -.85619333E+03 E0= -.85619333E+03  d E =0.000000E+00  mag=     9.7002
  in kB      -2.80704    -4.99704    -3.69523     0.11980     0.17888    -2.12831
  largest force 126.4 meV/Å
point 3
DAV:  15    -0.856189269747E+03   -0.94577E-06   -0.33287E-06 35832   0.126E-02
   1 F= -.85618927E+03 E0= -.85618927E+03  d E =0.000000E+00  mag=     9.6493
  in kB      -3.56293    -3.45404    -2.97161     0.08680     0.09682     0.80274
  largest force 264.8 meV/Å
point 4
DAV:  14    -0.856202123900E+03   -0.78414E-06   -0.52142E-06 36828   0.139E-02
   1 F= -.85620212E+03 E0= -.85620212E+03  d E =0.000000E+00  mag=     9.6721
  in kB      -3.15989    -4.20999    -3.44513     0.09418     0.16963    -0.72181
  largest force 75.7 meV/Å
point 5
DAV:  14    -0.856206465117E+03   -0.23825E-06   -0.12685E-06 30996   0.818E-03
   1 F= -.85620647E+03 E0= -.85620647E+03  d E =0.000000E+00  mag=     9.6394
  in kB      -3.65738    -3.17452    -3.09805     0.04902     0.14487     1.13754
  largest force 40.3 meV/Å
point 6
DAV:  14    -0.856204838264E+03   -0.82815E-07   -0.69640E-07 29088   0.859E-03
   1 F= -.85620484E+03 E0= -.85620484E+03  d E =0.000000E+00  mag=     9.6195
  in kB      -3.83453    -2.89169    -3.04014     0.03835     0.14324     1.70560
  largest force 100.2 meV/Å
point 7
DAV:  14    -0.856206840794E+03    0.33251E-08   -0.34005E-07 27372   0.736E-03
   1 F= -.85620684E+03 E0= -.85620684E+03  d E =0.000000E+00  mag=     9.6350
  in kB      -3.72144    -3.14636    -3.13787     0.04871     0.14027     1.26224
  largest force 17.8 meV/Å
point 8
DAV:  14    -0.856206554282E+03   -0.24345E-07   -0.23741E-07 26592   0.519E-03
   1 F= -.85620655E+03 E0= -.85620655E+03  d E =0.000000E+00  mag=     9.6341
  in kB      -3.77574    -3.13341    -3.15459     0.04840     0.13391     1.33911
  largest force 39.4 meV/Å
point 9
DAV:  14    -0.856206940893E+03   -0.14610E-07   -0.16305E-07 26268   0.523E-03
   1 F= -.85620694E+03 E0= -.85620694E+03  d E =0.000000E+00  mag=     9.6344
  in kB      -3.76427    -3.12991    -3.14255     0.04708     0.13880     1.32399
  largest force 7.7 meV/Å
point 10
DAV:  32    -0.856206939709E+03    0.53813E-07   -0.26563E-06 32424   0.147E-02
   1 F= -.85620694E+03 E0= -.85620694E+03  d E =0.000000E+00  mag=     9.6349
  in kB      -3.76777    -3.12889    -3.12649     0.04654     0.13911     1.31872
  largest force 7.8 meV/Å
point 11
DAV:  14    -0.856206629014E+03   -0.20387E-07   -0.23104E-07 26352   0.614E-03
   1 F= -.85620663E+03 E0= -.85620663E+03  d E =0.000000E+00  mag=     9.6381
  in kB      -3.74463    -3.17604    -3.13621     0.05180     0.12418     1.27230
  largest force 36.5 meV/Å
point 12
DAV:  14    -0.856206947423E+03   -0.80181E-08   -0.14943E-07 26232   0.540E-03
   1 F= -.85620695E+03 E0= -.85620695E+03  d E =0.000000E+00  mag=     9.6362
  in kB      -3.75054    -3.17482    -3.16143     0.04824     0.13165     1.25590
  largest force 6.1 meV/Å
point 13
DAV:  14    -0.856206951994E+03   -0.16924E-07   -0.16781E-07 24552   0.609E-03
   1 F= -.85620695E+03 E0= -.85620695E+03  d E =0.000000E+00  mag=     9.6362
  in kB      -3.73519    -3.16103    -3.12884     0.04870     0.12932     1.26034
  largest force 9.2 meV/Å
point 14
DAV:  14    -0.856206948528E+03   -0.18874E-07   -0.16855E-07 24408   0.622E-03
   1 F= -.85620695E+03 E0= -.85620695E+03  d E =0.000000E+00  mag=     9.6352
  in kB      -3.74247    -3.13227    -3.11281     0.04802     0.13286     1.30265
  largest force 8.9 meV/Å
point 15
DAV:  14    -0.856206943891E+03   -0.16509E-07   -0.13176E-07 24732   0.546E-03
   1 F= -.85620694E+03 E0= -.85620694E+03  d E =0.000000E+00  mag=     9.6348
  in kB      -3.74437    -3.12337    -3.11751     0.04663     0.13267     1.30799
  largest force 16.5 meV/Å
point 16
DAV:  14    -0.856206931239E+03   -0.19762E-07   -0.15940E-07 25596   0.606E-03
   1 F= -.85620693E+03 E0= -.85620693E+03  d E =0.000000E+00  mag=     9.6348
  in kB      -3.73584    -3.13511    -3.11979     0.04738     0.13418     1.28556
  largest force 13.8 meV/Å
point 17
DAV:  14    -0.856206919835E+03   -0.17797E-07   -0.16493E-07 25896   0.589E-03
   1 F= -.85620692E+03 E0= -.85620692E+03  d E =0.000000E+00  mag=     9.6355
  in kB      -3.72939    -3.14993    -3.11659     0.04968     0.13145     1.27168
  largest force 18.7 meV/Å
point 18
DAV:  14    -0.856206953584E+03   -0.31963E-07   -0.14212E-07 24912   0.619E-03
   1 F= -.85620695E+03 E0= -.85620695E+03  d E =0.000000E+00  mag=     9.6349
  in kB      -3.73996    -3.11513    -3.10129     0.04658     0.12909     1.31421
  largest force 9.6 meV/Å
point 19
DAV:  14    -0.856206922238E+03   -0.20904E-07   -0.12471E-07 25368   0.513E-03
   1 F= -.85620692E+03 E0= -.85620692E+03  d E =0.000000E+00  mag=     9.6344
  in kB      -3.74442    -3.12776    -3.12357     0.04695     0.13820     1.30175
  largest force 14.5 meV/Å
point 20
DAV:  14    -0.856206947385E+03   -0.20067E-07   -0.14029E-07 24588   0.604E-03
   1 F= -.85620695E+03 E0= -.85620695E+03  d E =0.000000E+00  mag=     9.6362
  in kB      -3.74474    -3.16962    -3.15809     0.04808     0.13166     1.25566
  largest force 7.4 meV/Å
point 21
DAV:  14    -0.856206947442E+03   -0.52241E-08   -0.37664E-08 23544   0.223E-03
   1 F= -.85620695E+03 E0= -.85620695E+03  d E =0.000000E+00  mag=     9.6362
  in kB      -3.74611    -3.17074    -3.15843     0.04806     0.13168     1.25586
  largest force 5.3 meV/Å
```

The last point's cell, positions and forces are:

```
  volume of cell :      678.33
      direct lattice vectors                 reciprocal lattice vectors
     7.110288600 -0.001973600  0.030956900     0.140752029  0.000373888 -0.025416360
     0.000354800  6.830193800  0.102440700     0.000128461  0.146710969 -0.020152118
     2.524284700  1.921834500 14.007385200    -0.000312007 -0.001073773  0.071594462

 POSITION                                       TOTAL-FORCE (eV/Angst)
 -----------------------------------------------------------------------------------
      5.28151      0.85218      0.05485         0.003242     -0.003605     -0.001176
      4.35409      7.91063     14.08567         0.000665      0.003472      0.002940
      7.87501      6.18869     14.07423         0.001542      0.000805      0.001141
      1.75798      2.57395      0.06758         0.004868     -0.001489      0.001397
      1.30790      6.10712      5.30757        -0.000441      0.000810      0.000079
      4.79729      6.03633      8.82251         0.000079      0.000633     -0.000878
      8.32760      2.62317      8.83213        -0.000222      0.000576     -0.000429
      4.83736      2.69520      5.31824         0.000068      0.000361      0.000683
      3.03780      6.23155     12.18241        -0.001029     -0.000955     -0.001091
      3.11759      4.24623      1.96093        -0.000619     -0.001596     -0.002703
      6.59668      2.53161      1.95908        -0.001582      0.001119     -0.000223
      6.51562      4.51607     12.18115        -0.000550      0.000544      0.002296
      6.68674      5.95007      1.96107        -0.002737     -0.001340     -0.002490
      6.58002      7.92046     12.19808         0.001870     -0.000847      0.002083
      2.94946      2.81285     12.17973        -0.000133      0.000160     -0.000183
      3.05683      0.84205      1.94249        -0.004506      0.000346     -0.002681
      8.34554      6.04076      8.70414         0.000063      0.000685      0.000032
      4.83818      6.10838      5.44834        -0.000175      0.000001      0.000321
      1.28941      2.68962      5.43583        -0.000321     -0.000069      0.000666
      4.79666      2.62364      8.69182        -0.000083      0.000391      0.000218
 -----------------------------------------------------------------------------------
    total drift:                                0.000107     -0.002013      0.000307
```

Strain 3 is ε₆ = 3%.

```
point 1
DAV:  30    -0.856175316276E+03   -0.62888E-06   -0.10703E-06 31188   0.928E-03
   1 F= -.85617532E+03 E0= -.85617532E+03  d E =0.000000E+00  mag=     9.5775
  in kB      -3.15775    -2.78203    -2.85535    -6.38040    -2.28276     0.10274
  largest force 72.3 meV/Å
point 2
DAV:  13    -0.856180963809E+03   -0.47930E-06   -0.25255E-06 34872   0.134E-02
   1 F= -.85618096E+03 E0= -.85618096E+03  d E =0.000000E+00  mag=     9.5896
  in kB      -3.26746    -3.06026    -2.90481    -5.42120     0.07168    -0.00224
  largest force 24.9 meV/Å
point 3
DAV:  11    -0.856176756686E+03   -0.84309E-06   -0.13002E-06 32304   0.166E-02
   1 F= -.85617676E+03 E0= -.85617676E+03  d E =0.000000E+00  mag=     9.5944
  in kB      -3.23079    -3.16403    -3.01287    -5.29560     0.46521    -0.20772
  largest force 146.9 meV/Å
point 4
DAV:  10    -0.856181091199E+03   -0.85531E-06   -0.57945E-06 43056   0.191E-02
   1 F= -.85618109E+03 E0= -.85618109E+03  d E =0.000000E+00  mag=     9.5954
  in kB      -3.25741    -3.14668    -2.97871    -5.41646     0.07656    -0.10624
  largest force 24.3 meV/Å
point 5
DAV:  14    -0.856180604447E+03   -0.16094E-07   -0.22899E-07 26544   0.559E-03
   1 F= -.85618060E+03 E0= -.85618060E+03  d E =0.000000E+00  mag=     9.5973
  in kB      -3.25369    -3.20682    -3.04960    -5.43550     0.05852    -0.18217
  largest force 54.8 meV/Å
point 6
DAV:  14    -0.856181151753E+03   -0.14552E-07   -0.21840E-07 26388   0.607E-03
   1 F= -.85618115E+03 E0= -.85618115E+03  d E =0.000000E+00  mag=     9.5940
  in kB      -3.25083    -3.12624    -2.96626    -5.42927     0.05800    -0.09250
  largest force 15.2 meV/Å
point 7
DAV:  14    -0.856181119326E+03   -0.12398E-07   -0.16209E-07 26028   0.579E-03
   1 F= -.85618112E+03 E0= -.85618112E+03  d E =0.000000E+00  mag=     9.5918
  in kB      -3.24486    -3.08665    -2.93113    -5.45377    -0.00038    -0.05366
  largest force 21.4 meV/Å
point 8
DAV:  14    -0.856181196750E+03   -0.93205E-08   -0.11111E-07 25464   0.501E-03
   1 F= -.85618120E+03 E0= -.85618120E+03  d E =0.000000E+00  mag=     9.5934
  in kB      -3.24592    -3.11407    -2.96186    -5.45815    -0.00307    -0.08016
  largest force 8.0 meV/Å
point 9
DAV:  14    -0.856181184789E+03   -0.17666E-07   -0.13048E-07 24708   0.505E-03
   1 F= -.85618118E+03 E0= -.85618118E+03  d E =0.000000E+00  mag=     9.5931
  in kB      -3.24400    -3.10249    -2.94210    -5.45629    -0.00465    -0.06472
  largest force 13.9 meV/Å
point 10
DAV:  14    -0.856181205499E+03   -0.13126E-07   -0.10442E-07 24012   0.486E-03
   1 F= -.85618121E+03 E0= -.85618121E+03  d E =0.000000E+00  mag=     9.5928
  in kB      -3.24637    -3.10014    -2.94226    -5.45764    -0.00669    -0.06221
  largest force 4.2 meV/Å
point 11
DAV:  14    -0.856181205532E+03    0.11278E-08   -0.19805E-08 23832   0.182E-03
   1 F= -.85618121E+03 E0= -.85618121E+03  d E =0.000000E+00  mag=     9.5928
  in kB      -3.24714    -3.10088    -2.94277    -5.45778    -0.00661    -0.06212
  largest force 2.9 meV/Å
```

The last point's cell, positions and forces are:

```
  volume of cell :      678.33
      direct lattice vectors                 reciprocal lattice vectors
     7.112323600  0.104711700  0.137642200     0.141159428 -0.001743502 -0.027527641
     0.104344700  6.830222200  0.102469100    -0.001770320  0.146737523 -0.020154045
     2.763838400  1.962859700 14.048410400    -0.001370126 -0.001053221  0.071599142

 POSITION                                       TOTAL-FORCE (eV/Angst)
 -----------------------------------------------------------------------------------
      5.29943      0.93400      0.14354         0.002470      0.000656      0.001331
      4.68077      7.98414     14.14389         0.001972     -0.001043     -0.000120
      8.17830      6.31193     14.19264        -0.000146      0.001261     -0.000522
      1.79989      2.60594      0.09761        -0.001903     -0.000439     -0.000175
      1.49171      6.12401      5.31730        -0.000022     -0.000143     -0.000166
      5.01733      6.09635      8.88311        -0.000130     -0.000166      0.000155
      8.49121      2.74292      8.96935        -0.000062     -0.000637     -0.000035
      4.96455      2.77146      5.40651        -0.000145      0.000076      0.000278
      3.36438      6.30698     12.22794        -0.000528      0.000077     -0.001003
      3.15512      4.28088      2.00430         0.000149      0.000582     -0.000550
      6.61411      2.61155      2.06097         0.000854     -0.000021      0.000029
      6.82151      4.63673     12.28613        -0.000446     -0.000209     -0.000811
      6.75394      6.02850      2.05744        -0.000329      0.000566      0.001261
      6.93793      8.05380     12.30487        -0.000483     -0.000521     -0.000319
      3.22689      2.89028     12.23037        -0.000262     -0.000061      0.000141
      3.04398      0.86360      1.98312        -0.000625     -0.000161     -0.000173
      8.57731      6.15942      8.82353         0.000104      0.000079      0.000292
      5.01160      6.18494      5.51325        -0.000103     -0.000106      0.000167
      1.40493      2.70736      5.46392        -0.000169      0.000000      0.000035
      4.97018      2.68317      8.77545        -0.000197      0.000210      0.000183
 -----------------------------------------------------------------------------------
    total drift:                               -0.001004      0.002421     -0.002520
```

Strain 3 reversed is ε₆ = −3%.

```
point 1
DAV:  32    -0.856176601028E+03   -0.69125E-06   -0.49526E-06 35916   0.162E-02
   1 F= -.85617660E+03 E0= -.85617660E+03  d E =0.000000E+00  mag=     9.5765
  in kB      -3.09287    -3.02956    -2.73512     6.28827     2.42825    -0.06673
  largest force 71.4 meV/Å
point 2
DAV:  14    -0.856181867094E+03   -0.36921E-06   -0.29732E-06 34668   0.127E-02
   1 F= -.85618187E+03 E0= -.85618187E+03  d E =0.000000E+00  mag=     9.5703
  in kB      -3.27550    -2.96191    -2.90523     5.32783     0.13567     0.12496
  largest force 46.1 meV/Å
point 3
DAV:  15    -0.856169284192E+03   -0.53184E-06   -0.18588E-06 31308   0.115E-02
   1 F= -.85616928E+03 E0= -.85616928E+03  d E =0.000000E+00  mag=     9.5807
  in kB      -3.15360    -3.03085    -2.65379     5.01237    -0.89431     0.02936
  largest force 231.8 meV/Å
point 4
DAV:  13    -0.856182180034E+03   -0.93711E-06   -0.15576E-06 33996   0.118E-02
   1 F= -.85618218E+03 E0= -.85618218E+03  d E =0.000000E+00  mag=     9.5780
  in kB      -3.20709    -3.11024    -2.94507     5.32914     0.06616    -0.10027
  largest force 29.9 meV/Å
point 5
DAV:  14    -0.856181729386E+03   -0.32684E-07   -0.29562E-07 27384   0.668E-03
   1 F= -.85618173E+03 E0= -.85618173E+03  d E =0.000000E+00  mag=     9.5807
  in kB      -3.21993    -3.18788    -2.99612     5.39916     0.24843    -0.15639
  largest force 53.3 meV/Å
point 6
DAV:  14    -0.856182389269E+03    0.34197E-09   -0.16000E-07 27096   0.554E-03
   1 F= -.85618239E+03 E0= -.85618239E+03  d E =0.000000E+00  mag=     9.5775
  in kB      -3.22637    -3.08983    -2.93763     5.35845     0.15126    -0.05120
  largest force 12.9 meV/Å
point 7
DAV:  31    -0.856182386978E+03   -0.97524E-06   -0.26441E-06 33636   0.120E-02
   1 F= -.85618239E+03 E0= -.85618239E+03  d E =0.000000E+00  mag=     9.5781
  in kB      -3.21776    -3.08308    -2.92496     5.36025     0.15099    -0.05117
  largest force 13.3 meV/Å
point 8
DAV:  14    -0.856181722637E+03   -0.59845E-07   -0.34715E-07 27804   0.675E-03
   1 F= -.85618172E+03 E0= -.85618172E+03  d E =0.000000E+00  mag=     9.5748
  in kB      -3.24067    -3.04315    -2.90579     5.37690     0.22671     0.01359
  largest force 54.4 meV/Å
point 9
DAV:  14    -0.856182404802E+03   -0.14581E-07   -0.18278E-07 26844   0.592E-03
   1 F= -.85618240E+03 E0= -.85618240E+03  d E =0.000000E+00  mag=     9.5759
  in kB      -3.22367    -3.05084    -2.90345     5.37931     0.20480    -0.01782
  largest force 9.6 meV/Å
point 10
DAV:  14    -0.856182256174E+03   -0.10652E-07   -0.15947E-07 26184   0.583E-03
   1 F= -.85618226E+03 E0= -.85618226E+03  d E =0.000000E+00  mag=     9.5749
  in kB      -3.21630    -3.01645    -2.86524     5.40477     0.25679     0.00611
  largest force 26.8 meV/Å
point 11
DAV:  14    -0.856182422991E+03   -0.13977E-07   -0.13619E-07 25944   0.539E-03
   1 F= -.85618242E+03 E0= -.85618242E+03  d E =0.000000E+00  mag=     9.5763
  in kB      -3.22300    -3.06321    -2.91917     5.37702     0.20082    -0.02930
  largest force 5.4 meV/Å
point 12
DAV:  14    -0.856182423056E+03    0.64028E-09   -0.19086E-08 24120   0.190E-03
   1 F= -.85618242E+03 E0= -.85618242E+03  d E =0.000000E+00  mag=     9.5763
  in kB      -3.22284    -3.06324    -2.91920     5.37701     0.20093    -0.02940
  largest force 5.4 meV/Å
```

The last point's cell, positions and forces are:

```
  volume of cell :      678.33
      direct lattice vectors                 reciprocal lattice vectors
     7.112382800 -0.108658900  0.137642200     0.141170647  0.002491449 -0.027527641
    -0.100561100  6.830165400  0.102469100     0.002632000  0.146750450 -0.020154044
     2.706183400  1.880809300 14.048410400    -0.001402346 -0.001094808  0.071599142

 POSITION                                       TOTAL-FORCE (eV/Angst)
 -----------------------------------------------------------------------------------
      5.26987      0.76994      0.14409         0.000555      0.004007      0.001362
      4.44798      7.84793     14.14374         0.001838     -0.005000     -0.000647
      7.99219      6.06960     14.18923         0.000868     -0.002614      0.002889
      1.72353      2.54773      0.10079         0.000826      0.003540     -0.001782
      1.30681      6.07992      5.31698         0.000145     -0.000356     -0.000106
      4.83203      5.96677      8.88189        -0.000373      0.000673      0.000155
      8.41351      2.49899      8.96945        -0.000297      0.000246     -0.000194
      4.88711      2.61262      5.40757         0.000170     -0.000572      0.000071
      3.17871      6.15690     12.23135         0.001540     -0.000540      0.001787
      3.02681      4.22936      2.00236        -0.001005      0.000091     -0.001602
      6.53749      2.46117      2.05800        -0.001740      0.000342     -0.002013
      6.68827      4.38843     12.28768         0.000146     -0.000387      0.000341
      6.57406      5.87098      2.05631        -0.000051     -0.000683      0.000777
      6.70229      7.80133     12.29747        -0.001851      0.000112     -0.001710
      3.14396      2.74708     12.23189        -0.001377      0.001098     -0.001391
      3.01669      0.81580      1.99078         0.000407     -0.000218      0.001931
      8.39191      5.91943      8.82434         0.000107      0.000226     -0.000118
      4.82538      6.02829      5.51257        -0.000006     -0.000089      0.000252
      1.32759      2.65940      5.46307         0.000055     -0.000005      0.000194
      4.89387      2.55152      8.77567         0.000045      0.000131     -0.000196
 -----------------------------------------------------------------------------------
    total drift:                               -0.001073      0.002085     -0.000057
```

Strain 4 is ε₁ = 2%.

```
point 1
DAV:  31    -0.856163754835E+03   -0.44786E-06   -0.24684E-06 33228   0.116E-02
   1 F= -.85616375E+03 E0= -.85616375E+03  d E =0.000000E+00  mag=     9.6773
  in kB     -14.57380    -7.63349    -8.36973    -0.03122     0.12738     1.58968
  largest force 93.9 meV/Å
point 2
DAV:  14    -0.856170821047E+03   -0.87031E-06   -0.33684E-06 33612   0.160E-02
   1 F= -.85617082E+03 E0= -.85617082E+03  d E =0.000000E+00  mag=     9.6917
  in kB     -12.89215    -7.63964    -7.15683    -0.02312     0.06580     0.16193
  largest force 27.5 meV/Å
point 3
DAV:   9    -0.856170379573E+03   -0.42659E-07   -0.81451E-06 48396   0.325E-02
   1 F= -.85617038E+03 E0= -.85617038E+03  d E =0.000000E+00  mag=     9.6800
  in kB     -12.67189    -7.10013    -6.48725    -0.03399     0.03886     0.59519
  largest force 87.2 meV/Å
point 4
DAV:  10    -0.856171239721E+03   -0.29014E-06   -0.22773E-06 34620   0.139E-02
   1 F= -.85617124E+03 E0= -.85617124E+03  d E =0.000000E+00  mag=     9.6799
  in kB     -12.77921    -7.27694    -6.76202    -0.03025     0.07280     0.46198
  largest force 27.2 meV/Å
point 5
DAV:  14    -0.856171245688E+03   -0.10191E-06   -0.58955E-07 28176   0.670E-03
   1 F= -.85617125E+03 E0= -.85617125E+03  d E =0.000000E+00  mag=     9.6754
  in kB     -12.77733    -7.12100    -6.61451    -0.02691     0.06937     0.64626
  largest force 22.7 meV/Å
point 6
DAV:  14    -0.856171338971E+03   -0.67084E-08   -0.21168E-07 26316   0.680E-03
   1 F= -.85617134E+03 E0= -.85617134E+03  d E =0.000000E+00  mag=     9.6771
  in kB     -12.81881    -7.21646    -6.76241    -0.02966     0.06983     0.56608
  largest force 10.4 meV/Å
point 7
DAV:  14    -0.856171300790E+03   -0.25066E-07   -0.18886E-07 26220   0.655E-03
   1 F= -.85617130E+03 E0= -.85617130E+03  d E =0.000000E+00  mag=     9.6790
  in kB     -12.85137    -7.28838    -6.85047    -0.02711     0.06260     0.51379
  largest force 16.2 meV/Å
point 8
DAV:  31    -0.856171338118E+03   -0.61888E-06   -0.61247E-06 39144   0.157E-02
   1 F= -.85617134E+03 E0= -.85617134E+03  d E =0.000000E+00  mag=     9.6779
  in kB     -12.80961    -7.20850    -6.74894    -0.03054     0.06860     0.56347
  largest force 10.7 meV/Å
point 9
DAV:  14    -0.856170760939E+03   -0.12793E-06   -0.81199E-07 29796   0.778E-03
   1 F= -.85617076E+03 E0= -.85617076E+03  d E =0.000000E+00  mag=     9.6794
  in kB     -12.82362    -7.25265    -6.78035    -0.02386     0.03677     0.54107
  largest force 46.9 meV/Å
point 10
DAV:  14    -0.856171348645E+03   -0.11350E-07   -0.20414E-07 26664   0.563E-03
   1 F= -.85617135E+03 E0= -.85617135E+03  d E =0.000000E+00  mag=     9.6769
  in kB     -12.82855    -7.24938    -6.81611    -0.02485     0.06833     0.53961
  largest force 10.1 meV/Å
point 11
DAV:  14    -0.856171349996E+03   -0.11074E-07   -0.11175E-07 25428   0.527E-03
   1 F= -.85617135E+03 E0= -.85617135E+03  d E =0.000000E+00  mag=     9.6785
  in kB     -12.84383    -7.24805    -6.80640    -0.02618     0.06132     0.55763
  largest force 14.2 meV/Å
point 12
DAV:  14    -0.856171350628E+03   -0.17339E-07   -0.14492E-07 25404   0.583E-03
   1 F= -.85617135E+03 E0= -.85617135E+03  d E =0.000000E+00  mag=     9.6783
  in kB     -12.83883    -7.22855    -6.78012    -0.03041     0.06301     0.57341
  largest force 13.6 meV/Å
point 13
DAV:  14    -0.856171359966E+03   -0.22155E-07   -0.17521E-07 25284   0.659E-03
   1 F= -.85617136E+03 E0= -.85617136E+03  d E =0.000000E+00  mag=     9.6766
  in kB     -12.82298    -7.23006    -6.79161    -0.02742     0.06826     0.55571
  largest force 14.9 meV/Å
point 14
DAV:  14    -0.856171358283E+03   -0.11816E-07   -0.11748E-07 25356   0.522E-03
   1 F= -.85617136E+03 E0= -.85617136E+03  d E =0.000000E+00  mag=     9.6775
  in kB     -12.83072    -7.23948    -6.79568    -0.02458     0.06958     0.55314
  largest force 15.5 meV/Å
point 15
DAV:  14    -0.856171339519E+03   -0.16131E-07   -0.14427E-07 25896   0.629E-03
   1 F= -.85617134E+03 E0= -.85617134E+03  d E =0.000000E+00  mag=     9.6791
  in kB     -12.84380    -7.24055    -6.78716    -0.02912     0.05964     0.56301
  largest force 13.7 meV/Å
point 16
DAV:  14    -0.856171378945E+03   -0.18190E-07   -0.13027E-07 24864   0.519E-03
   1 F= -.85617138E+03 E0= -.85617138E+03  d E =0.000000E+00  mag=     9.6772
  in kB     -12.82769    -7.22979    -6.78764    -0.02741     0.06745     0.56103
  largest force 6.1 meV/Å
point 17
DAV:  14    -0.856171377729E+03   -0.10514E-07   -0.10308E-07 23928   0.463E-03
   1 F= -.85617138E+03 E0= -.85617138E+03  d E =0.000000E+00  mag=     9.6777
  in kB     -12.83083    -7.23522    -6.78969    -0.02798     0.06244     0.55740
  largest force 6.8 meV/Å
point 18
DAV:  14    -0.856171374768E+03   -0.91677E-08   -0.10819E-07 24024   0.465E-03
   1 F= -.85617137E+03 E0= -.85617137E+03  d E =0.000000E+00  mag=     9.6779
  in kB     -12.83166    -7.23529    -6.78831    -0.02781     0.06311     0.55730
  largest force 8.0 meV/Å
point 19
DAV:  14    -0.856171376931E+03   -0.10652E-07   -0.10129E-07 23796   0.448E-03
   1 F= -.85617138E+03 E0= -.85617138E+03  d E =0.000000E+00  mag=     9.6774
  in kB     -12.83129    -7.23228    -6.78870    -0.02719     0.06818     0.56064
  largest force 6.6 meV/Å
point 20
DAV:  14    -0.856171378965E+03   -0.90367E-08   -0.10630E-07 23580   0.467E-03
   1 F= -.85617138E+03 E0= -.85617138E+03  d E =0.000000E+00  mag=     9.6772
  in kB     -12.82854    -7.23016    -6.78823    -0.02753     0.06744     0.56094
  largest force 4.8 meV/Å
point 21
DAV:  14    -0.856171379007E+03   -0.22628E-08   -0.23251E-08 23292   0.211E-03
   1 F= -.85617138E+03 E0= -.85617138E+03  d E =0.000000E+00  mag=     9.6772
  in kB     -12.82898    -7.23064    -6.78928    -0.02757     0.06743     0.56095
  largest force 3.3 meV/Å
```

The last point's cell, positions and forces are:

```
  volume of cell :      692.05
      direct lattice vectors                 reciprocal lattice vectors
     7.254600300 -0.001973600  0.137642200     0.138365956  0.000373890 -0.027527641
     0.001929600  6.830193800  0.102469100     0.000422297  0.146710969 -0.020154045
     2.789711100  1.921834500 14.048410400    -0.001358749 -0.001073773  0.071599142

 POSITION                                       TOTAL-FORCE (eV/Angst)
 -----------------------------------------------------------------------------------
      5.39378      0.85053      0.14404         0.002462     -0.000859     -0.001672
      4.65316      7.90781     14.14456        -0.002506     -0.001752      0.001241
      8.24867      6.18691     14.19216        -0.001560      0.000667     -0.000123
      1.79701      2.57088      0.09734         0.002014      0.001094      0.000366
      1.44836      6.10876      5.30943        -0.000045      0.000142     -0.000245
      5.01608      6.04017      8.88879         0.000036      0.000124      0.000404
      8.59824      2.62896      8.97764         0.000322      0.000733      0.000392
      5.02978      2.69809      5.39972         0.000280      0.000588     -0.000391
      3.32163      6.22433     12.24310         0.000544      0.000004      0.000018
      3.16832      4.24842      1.98589        -0.000200     -0.000743      0.000128
      6.72430      2.53381      2.04598        -0.000264     -0.000032      0.001033
      6.87708      4.50959     12.30367        -0.000327     -0.000096     -0.000210
      6.80882      5.94732      2.04375         0.000213      0.000101     -0.000963
      6.93977      7.92405     12.31964         0.001081      0.000006      0.000359
      3.23808      2.81084     12.24505        -0.001642     -0.000897     -0.001357
      3.10749      0.83387      1.96898        -0.001139      0.000020      0.000297
      8.65193      6.04763      8.82486         0.000143      0.000046      0.000049
      5.02432      6.11203      5.50814         0.000087      0.000116      0.000200
      1.39408      2.69012      5.46267         0.000281      0.000296      0.000256
      5.02149      2.62645      8.77980         0.000220      0.000442      0.000219
 -----------------------------------------------------------------------------------
    total drift:                               -0.000997     -0.001590      0.001000
```

Strain 4 reversed is ε₁ = −2%.

```
point 1
DAV:  30    -0.856159038603E+03   -0.78624E-06   -0.19436E-06 33420   0.139E-02
   1 F= -.85615904E+03 E0= -.85615904E+03  d E =0.000000E+00  mag=     9.5028
  in kB      10.95979     1.74144     2.63469     0.04776     0.06150    -1.81986
  largest force 103.8 meV/Å
point 2
DAV:  14    -0.856166409666E+03   -0.87435E-06   -0.54313E-06 36564   0.150E-02
   1 F= -.85616641E+03 E0= -.85616641E+03  d E =0.000000E+00  mag=     9.5061
  in kB       9.04840     1.60572     1.11976     0.00969     0.12234    -0.13445
  largest force 43.0 meV/Å
point 3
DAV:  17    -0.856128442352E+03   -0.67511E-06   -0.25978E-06 33480   0.115E-02
   1 F= -.85612844E+03 E0= -.85612844E+03  d E =0.000000E+00  mag=     9.4941
  in kB       8.45380     1.22738     0.64604     0.05292     0.07322    -0.06599
  largest force 479.6 meV/Å
point 4
DAV:  14    -0.856163526915E+03   -0.52673E-06   -0.25963E-06 34776   0.175E-02
   1 F= -.85616353E+03 E0= -.85616353E+03  d E =0.000000E+00  mag=     9.5318
  in kB       8.77855     0.94390     0.47689     0.03668     0.07682    -0.49039
  largest force 137.7 meV/Å
point 5
DAV:  14    -0.856166804950E+03   -0.73560E-07   -0.65651E-07 28884   0.831E-03
   1 F= -.85616680E+03 E0= -.85616680E+03  d E =0.000000E+00  mag=     9.5240
  in kB       8.90819     1.13341     0.60395     0.02199     0.11841    -0.45833
  largest force 28.6 meV/Å
point 6
DAV:  14    -0.856166514021E+03   -0.26957E-07   -0.19685E-07 26544   0.564E-03
   1 F= -.85616651E+03 E0= -.85616651E+03  d E =0.000000E+00  mag=     9.5299
  in kB       8.93829     0.98699     0.52570     0.02340     0.11825    -0.61396
  largest force 37.9 meV/Å
point 7
DAV:  31    -0.856166803352E+03   -0.83090E-06   -0.27307E-06 35340   0.127E-02
   1 F= -.85616680E+03 E0= -.85616680E+03  d E =0.000000E+00  mag=     9.5247
  in kB       8.91932     1.14282     0.61274     0.02259     0.11872    -0.46109
  largest force 31.2 meV/Å
point 8
DAV:  17    -0.856115569090E+03   -0.67258E-06   -0.26520E-06 34920   0.124E-02
   1 F= -.85611557E+03 E0= -.85611557E+03  d E =0.000000E+00  mag=     9.4712
  in kB       9.10583     1.42217     1.37112     0.07469     0.02782    -0.56796
  largest force 583.5 meV/Å
point 9
DAV:  15    -0.856165799096E+03   -0.82844E-06   -0.35142E-06 35880   0.119E-02
   1 F= -.85616580E+03 E0= -.85616580E+03  d E =0.000000E+00  mag=     9.5221
  in kB       8.96210     1.18737     0.76470     0.01911     0.10051    -0.44954
  largest force 97.6 meV/Å
point 10
DAV:  14    -0.856166944977E+03   -0.36191E-07   -0.35475E-07 26820   0.742E-03
   1 F= -.85616694E+03 E0= -.85616694E+03  d E =0.000000E+00  mag=     9.5223
  in kB       8.97780     1.20073     0.74075     0.01671     0.11077    -0.45173
  largest force 19.1 meV/Å
point 11
DAV:  14    -0.856166976649E+03   -0.23203E-07   -0.17790E-07 25728   0.592E-03
   1 F= -.85616698E+03 E0= -.85616698E+03  d E =0.000000E+00  mag=     9.5231
  in kB       9.01364     1.21024     0.79411     0.02038     0.09912    -0.48005
  largest force 15.4 meV/Å
point 12
DAV:  14    -0.856167012968E+03   -0.16218E-07   -0.15540E-07 24876   0.562E-03
   1 F= -.85616701E+03 E0= -.85616701E+03  d E =0.000000E+00  mag=     9.5225
  in kB       8.98801     1.19354     0.73510     0.01787     0.10705    -0.47694
  largest force 6.0 meV/Å
point 13
DAV:  14    -0.856166995866E+03   -0.21704E-07   -0.17553E-07 25176   0.598E-03
   1 F= -.85616700E+03 E0= -.85616700E+03  d E =0.000000E+00  mag=     9.5222
  in kB       8.97453     1.19488     0.71398     0.01478     0.09999    -0.46532
  largest force 17.5 meV/Å
point 14
DAV:  14    -0.856167022665E+03   -0.18190E-07   -0.14656E-07 24504   0.582E-03
   1 F= -.85616702E+03 E0= -.85616702E+03  d E =0.000000E+00  mag=     9.5222
  in kB       8.99065     1.21145     0.75270     0.01795     0.10089    -0.46001
  largest force 6.5 meV/Å
point 15
DAV:  14    -0.856167012113E+03   -0.15250E-07   -0.93671E-08 24204   0.446E-03
   1 F= -.85616701E+03 E0= -.85616701E+03  d E =0.000000E+00  mag=     9.5220
  in kB       8.98770     1.20639     0.74010     0.01645     0.10499    -0.46946
  largest force 7.9 meV/Å
point 16
DAV:  14    -0.856167015907E+03   -0.95606E-08   -0.90548E-08 24096   0.403E-03
   1 F= -.85616702E+03 E0= -.85616702E+03  d E =0.000000E+00  mag=     9.5226
  in kB       8.98782     1.19938     0.73487     0.01741     0.09843    -0.47529
  largest force 9.5 meV/Å
point 17
DAV:  14    -0.856167020019E+03   -0.99753E-08   -0.74771E-08 23760   0.396E-03
   1 F= -.85616702E+03 E0= -.85616702E+03  d E =0.000000E+00  mag=     9.5223
  in kB       8.98427     1.20889     0.73811     0.01714     0.10252    -0.46080
  largest force 6.6 meV/Å
point 18
DAV:  14    -0.856167024726E+03   -0.96625E-08   -0.83629E-08 23700   0.429E-03
   1 F= -.85616702E+03 E0= -.85616702E+03  d E =0.000000E+00  mag=     9.5220
  in kB       8.98722     1.20747     0.74091     0.01712     0.10126    -0.46760
  largest force 4.0 meV/Å
point 19
DAV:  14    -0.856167024750E+03   -0.35216E-08   -0.20242E-08 23472   0.177E-03
   1 F= -.85616702E+03 E0= -.85616702E+03  d E =0.000000E+00  mag=     9.5220
  in kB       8.98564     1.20609     0.73978     0.01706     0.10127    -0.46762
  largest force 2.9 meV/Å
```

The last point's cell, positions and forces are:

```
  volume of cell :      664.91
      direct lattice vectors                 reciprocal lattice vectors
     6.970106100 -0.001973600  0.137642200     0.144013547  0.000373889 -0.027527641
     0.001854000  6.830193800  0.102469100     0.000439534  0.146710969 -0.020154045
     2.680310700  1.921834500 14.048410400    -0.001414208 -0.001073773  0.071599142

 POSITION                                       TOTAL-FORCE (eV/Angst)
 -----------------------------------------------------------------------------------
      5.17428      0.84914      0.14348         0.000345      0.002409     -0.001096
      4.47920      7.91553     14.14466        -0.001440      0.000498     -0.000463
      7.92091      6.18906     14.18900         0.000987     -0.001494      0.000295
      1.73046      2.57585      0.10090        -0.002152     -0.001847     -0.000359
      1.35676      6.10350      5.31905         0.000592      0.000347      0.000872
      4.82784      6.03365      8.87930        -0.000058      0.000105      0.000127
      8.29580      2.62447      8.96741         0.000503      0.000164     -0.000267
      4.82403      2.69453      5.40996         0.000434     -0.000179     -0.000783
      3.22157      6.23112     12.22034        -0.000511      0.000215      0.000414
      3.01506      4.25430      2.02107         0.000208     -0.000075      0.001687
      6.43000      2.53396      2.06887        -0.000298     -0.000293     -0.000950
      6.63534      4.50990     12.26884         0.000827     -0.000692     -0.000280
      6.51868      5.94687      2.06661         0.000630     -0.000713      0.000154
      6.69984      7.92537     12.28275        -0.000262     -0.000256     -0.001823
      3.13444      2.81826     12.22174         0.000189      0.000014      0.001229
      2.95415      0.83857      2.00574        -0.000500      0.000481      0.000735
      8.31569      6.04285      8.82091         0.000622      0.000401      0.000278
      4.81415      6.10915      5.51745         0.000313      0.000120     -0.000128
      1.33668      2.68510      5.46636        -0.000400      0.000575     -0.000001
      4.83783      2.61939      8.77081        -0.000028      0.000218      0.000359
 -----------------------------------------------------------------------------------
    total drift:                               -0.001400     -0.001198     -0.002299
```

Strain 5 is ε₂ = 2%.

```
point 1
DAV:  33    -0.856140870649E+03   -0.37946E-06   -0.63016E-06 37416   0.129E-02
   1 F= -.85614087E+03 E0= -.85614087E+03  d E =0.000000E+00  mag=     9.4483
  in kB      -7.67762   -19.72101    -8.55858     0.07718     0.01682    -2.08282
  largest force 118.8 meV/Å
point 2
DAV:  15    -0.856148984157E+03   -0.40438E-06   -0.26746E-06 34488   0.117E-02
   1 F= -.85614898E+03 E0= -.85614898E+03  d E =0.000000E+00  mag=     9.2885
  in kB      -7.84247   -15.89147    -5.63829    -0.04221    -0.13423     1.72184
  largest force 61.1 meV/Å
point 3
DAV:  13    -0.856151242349E+03   -0.69344E-06   -0.46563E-06 35016   0.136E-02
   1 F= -.85615124E+03 E0= -.85615124E+03  d E =0.000000E+00  mag=     9.3380
  in kB      -7.34519   -16.97202    -6.15840    -0.02766    -0.18066     0.29545
  largest force 58.8 meV/Å
point 4
DAV:  15    -0.856145929463E+03   -0.88586E-06   -0.41191E-06 35580   0.133E-02
   1 F= -.85614593E+03 E0= -.85614593E+03  d E =0.000000E+00  mag=     9.3704
  in kB      -6.97048   -17.94654    -6.81907     0.00162    -0.09964    -1.18735
  largest force 129.6 meV/Å
point 5
DAV:  14    -0.856151908479E+03   -0.77103E-06   -0.25089E-06 33204   0.115E-02
   1 F= -.85615191E+03 E0= -.85615191E+03  d E =0.000000E+00  mag=     9.3404
  in kB      -7.30820   -17.07011    -6.24151    -0.02139    -0.16930     0.09687
  largest force 26.4 meV/Å
point 6
DAV:  14    -0.856151360908E+03   -0.52358E-07   -0.34686E-07 26760   0.711E-03
   1 F= -.85615136E+03 E0= -.85615136E+03  d E =0.000000E+00  mag=     9.3319
  in kB      -7.36301   -16.91425    -6.21885    -0.02693    -0.14667     0.28003
  largest force 66.1 meV/Å
point 7
DAV:  14    -0.856152026225E+03   -0.16873E-07   -0.21158E-07 26304   0.600E-03
   1 F= -.85615203E+03 E0= -.85615203E+03  d E =0.000000E+00  mag=     9.3366
  in kB      -7.33235   -16.99473    -6.22421    -0.02281    -0.15705     0.20571
  largest force 13.0 meV/Å
point 8
DAV:  14    -0.856152029157E+03   -0.24185E-07   -0.20072E-07 26052   0.593E-03
   1 F= -.85615203E+03 E0= -.85615203E+03  d E =0.000000E+00  mag=     9.3353
  in kB      -7.33137   -16.97675    -6.21778    -0.01888    -0.15288     0.22731
  largest force 11.4 meV/Å
point 9
DAV:  31    -0.856152027085E+03   -0.26239E-06   -0.14775E-06 31248   0.130E-02
   1 F= -.85615203E+03 E0= -.85615203E+03  d E =0.000000E+00  mag=     9.3361
  in kB      -7.31965   -16.96486    -6.20587    -0.01661    -0.15424     0.22589
  largest force 10.5 meV/Å
point 10
DAV:  14    -0.856150822688E+03   -0.56585E-07   -0.51203E-07 28140   0.737E-03
   1 F= -.85615082E+03 E0= -.85615082E+03  d E =0.000000E+00  mag=     9.3356
  in kB      -7.32634   -17.01773    -6.23156    -0.01662    -0.15280     0.16448
  largest force 62.4 meV/Å
point 11
DAV:  14    -0.856152058362E+03   -0.10288E-07   -0.29929E-07 26796   0.661E-03
   1 F= -.85615206E+03 E0= -.85615206E+03  d E =0.000000E+00  mag=     9.3370
  in kB      -7.32421   -17.02270    -6.23712    -0.01877    -0.15338     0.16740
  largest force 7.4 meV/Å
point 12
DAV:  14    -0.856152044263E+03   -0.15367E-07   -0.11965E-07 25140   0.548E-03
   1 F= -.85615204E+03 E0= -.85615204E+03  d E =0.000000E+00  mag=     9.3377
  in kB      -7.31570   -17.02003    -6.21595    -0.01981    -0.16245     0.17385
  largest force 10.7 meV/Å
point 13
DAV:  14    -0.856152058724E+03   -0.14137E-07   -0.12478E-07 24840   0.474E-03
   1 F= -.85615206E+03 E0= -.85615206E+03  d E =0.000000E+00  mag=     9.3363
  in kB      -7.32293   -16.99332    -6.21783    -0.01991    -0.15363     0.19882
  largest force 9.0 meV/Å
point 14
DAV:  14    -0.856152029195E+03   -0.16153E-07   -0.13992E-07 25092   0.531E-03
   1 F= -.85615203E+03 E0= -.85615203E+03  d E =0.000000E+00  mag=     9.3362
  in kB      -7.32701   -16.99932    -6.21972    -0.01872    -0.15461     0.19990
  largest force 18.8 meV/Å
point 15
DAV:  14    -0.856152052519E+03   -0.10528E-07   -0.10665E-07 25104   0.476E-03
   1 F= -.85615205E+03 E0= -.85615205E+03  d E =0.000000E+00  mag=     9.3368
  in kB      -7.31796   -17.01248    -6.22549    -0.02006    -0.15622     0.17636
  largest force 13.4 meV/Å
point 16
DAV:  14    -0.856152031564E+03   -0.11583E-07   -0.13214E-07 24708   0.503E-03
   1 F= -.85615203E+03 E0= -.85615203E+03  d E =0.000000E+00  mag=     9.3370
  in kB      -7.32059   -17.00089    -6.21196    -0.01909    -0.15649     0.19423
  largest force 15.9 meV/Å
point 17
DAV:  14    -0.856152064297E+03   -0.14494E-07   -0.14788E-07 24144   0.529E-03
   1 F= -.85615206E+03 E0= -.85615206E+03  d E =0.000000E+00  mag=     9.3363
  in kB      -7.32463   -16.99883    -6.22278    -0.01935    -0.15243     0.19637
  largest force 6.0 meV/Å
point 18
DAV:  14    -0.856152064337E+03   -0.13606E-08   -0.32997E-08 23832   0.226E-03
   1 F= -.85615206E+03 E0= -.85615206E+03  d E =0.000000E+00  mag=     9.3363
  in kB      -7.32676   -17.00062    -6.22435    -0.01928    -0.15242     0.19650
  largest force 3.2 meV/Å
```

The last point's cell, positions and forces are:

```
  volume of cell :      692.05
      direct lattice vectors                 reciprocal lattice vectors
     7.112353200 -0.002013100  0.137642200     0.141133275  0.000366558 -0.027527641
     0.001891800  6.966797700  0.102469100     0.000430743  0.143834283 -0.020154045
     2.735010900  1.960271200 14.048410400    -0.001385924 -0.001052719  0.071599142

 POSITION                                       TOTAL-FORCE (eV/Angst)
 -----------------------------------------------------------------------------------
      5.28637      0.86661      0.14323        -0.000903      0.002854     -0.000166
      4.56422      8.07110     14.14524        -0.002501     -0.001711     -0.000962
      8.08180      6.31276     14.19289         0.000418     -0.000158      0.001701
      1.76646      2.62514      0.09680         0.000603     -0.001439     -0.000974
      1.39669      6.22577      5.31558         0.000247      0.000140      0.000321
      4.92168      6.15883      8.88786         0.000541      0.000062     -0.000774
      8.45292      2.67962      8.97108         0.000206      0.000330     -0.000757
      4.92709      2.74738      5.40099         0.000613     -0.000098      0.000617
      3.28678      6.35079     12.24919         0.000331      0.000620      0.000138
      3.06960      4.33848      1.98928         0.000491     -0.000252      0.000356
      6.56183      2.58742      2.03995        -0.000439      0.000017      0.000019
      6.77820      4.59923     12.30057        -0.000595     -0.000809     -0.000019
      6.63995      6.06915      2.04301         0.000782     -0.000255     -0.000387
      6.83463      8.08306     12.31830         0.000115      0.000015     -0.000821
      3.21000      2.86887     12.24565        -0.000107     -0.000159     -0.000096
      3.01588      0.85446      1.97038         0.000503      0.000684      0.000630
      8.48361      6.16687      8.82605        -0.000026     -0.000223      0.000986
      4.91772      6.22975      5.50765        -0.000055     -0.000135      0.000106
      1.36576      2.73845      5.46132         0.000381      0.000651      0.000505
      4.93136      2.67683      8.78023        -0.000606     -0.000134     -0.000422
 -----------------------------------------------------------------------------------
    total drift:                               -0.001532     -0.000031      0.000148
```

Strain 5 reversed is ε₂ = −2%.

```
point 1
DAV:  31    -0.856132347442E+03   -0.17360E-06   -0.15286E-06 31536   0.108E-02
   1 F= -.85613235E+03 E0= -.85613235E+03  d E =0.000000E+00  mag=     9.7220
  in kB       1.73224    17.64623     2.74649    -0.09659     0.21659     2.41551
  largest force 129.8 meV/Å
point 2
DAV:  19    -0.856141654218E+03   -0.72443E-06   -0.30526E-06 33588   0.996E-03
   1 F= -.85614165E+03 E0= -.85614165E+03  d E =0.000000E+00  mag=     9.8309
  in kB       1.62645    14.10677    -0.49391     0.04343     0.42590    -1.47342
  largest force 58.3 meV/Å
point 3
DAV:  14    -0.856143480944E+03   -0.35037E-06   -0.12952E-06 30192   0.953E-03
   1 F= -.85614348E+03 E0= -.85614348E+03  d E =0.000000E+00  mag=     9.8100
  in kB       1.15900    14.82282    -0.23330     0.02210     0.41915    -0.15097
  largest force 56.5 meV/Å
point 4
DAV:  14    -0.856137293374E+03   -0.59415E-06   -0.26721E-06 32232   0.110E-02
   1 F= -.85613729E+03 E0= -.85613729E+03  d E =0.000000E+00  mag=     9.7938
  in kB       0.82634    15.50789     0.21897     0.01145     0.40963     1.04498
  largest force 184.5 meV/Å
point 5
DAV:  14    -0.856143719755E+03   -0.13978E-06   -0.68580E-07 28512   0.105E-02
   1 F= -.85614372E+03 E0= -.85614372E+03  d E =0.000000E+00  mag=     9.8076
  in kB       1.10258    14.92904    -0.18474     0.01563     0.44947     0.07916
  largest force 25.4 meV/Å
point 6
DAV:  14    -0.856143824697E+03   -0.92929E-07   -0.57870E-07 28644   0.731E-03
   1 F= -.85614382E+03 E0= -.85614382E+03  d E =0.000000E+00  mag=     9.8144
  in kB       1.17763    14.80055    -0.20434     0.02297     0.41776    -0.12867
  largest force 25.0 meV/Å
point 7
DAV:  14    -0.856143854135E+03   -0.35361E-08   -0.16321E-07 26280   0.490E-03
   1 F= -.85614385E+03 E0= -.85614385E+03  d E =0.000000E+00  mag=     9.8120
  in kB       1.17841    14.79681    -0.22559     0.02293     0.43375    -0.15331
  largest force 31.7 meV/Å
point 8
DAV:  14    -0.856143422221E+03   -0.10717E-07   -0.24890E-07 26928   0.678E-03
   1 F= -.85614342E+03 E0= -.85614342E+03  d E =0.000000E+00  mag=     9.8104
  in kB       1.14867    14.85238    -0.19007     0.02490     0.44165    -0.06417
  largest force 40.8 meV/Å
point 9
DAV:  14    -0.856143983234E+03    0.47366E-08   -0.21325E-07 26700   0.624E-03
   1 F= -.85614398E+03 E0= -.85614398E+03  d E =0.000000E+00  mag=     9.8125
  in kB       1.16592    14.81813    -0.21165     0.02111     0.43357    -0.10632
  largest force 5.8 meV/Å
point 10
DAV:  14    -0.856144004235E+03   -0.19209E-07   -0.18823E-07 25848   0.641E-03
   1 F= -.85614400E+03 E0= -.85614400E+03  d E =0.000000E+00  mag=     9.8128
  in kB       1.16642    14.82698    -0.20104     0.02314     0.43063    -0.09506
  largest force 7.6 meV/Å
point 11
DAV:  14    -0.856144006888E+03   -0.17608E-07   -0.16185E-07 24408   0.535E-03
   1 F= -.85614401E+03 E0= -.85614401E+03  d E =0.000000E+00  mag=     9.8123
  in kB       1.16920    14.82667    -0.20280     0.02089     0.42736    -0.10028
  largest force 4.5 meV/Å
point 12
DAV:  14    -0.856144006962E+03   -0.64902E-08   -0.29511E-08 23616   0.246E-03
   1 F= -.85614401E+03 E0= -.85614401E+03  d E =0.000000E+00  mag=     9.8123
  in kB       1.16672    14.82423    -0.20570     0.02094     0.42730    -0.10022
  largest force 3.1 meV/Å
```

The last point's cell, positions and forces are:

```
  volume of cell :      664.91
      direct lattice vectors                 reciprocal lattice vectors
     7.112353200 -0.001934100  0.137642200     0.141133275  0.000381520 -0.027527641
     0.001891800  6.693589900  0.102469100     0.000430742  0.149705071 -0.020154044
     2.735010900  1.883397800 14.048410400    -0.001385924 -0.001095687  0.071599142

 POSITION                                       TOTAL-FORCE (eV/Angst)
 -----------------------------------------------------------------------------------
      5.28172      0.84257      0.14558         0.000195     -0.001754     -0.001161
      4.56915      7.76362     14.14128        -0.000756     -0.000161      0.000397
      8.08824      6.07312     14.18884         0.002374      0.001989     -0.000312
      1.75683      2.53230      0.10238         0.000284      0.001178      0.001071
      1.40381      5.97088      5.30812        -0.000434     -0.000640     -0.000238
      4.92797      5.89965      8.88061        -0.000269     -0.000786      0.000048
      8.44886      2.55742      8.97709        -0.000423     -0.000789     -0.000286
      4.92219      2.63021      5.40960        -0.000495     -0.000754     -0.000075
      3.25739      6.11580     12.21264        -0.000148      0.000373      0.000678
      3.11315      4.17475      2.01730        -0.000730      0.000530     -0.000024
      6.58863      2.49068      2.07694         0.000812      0.000635      0.000283
      6.73048      4.43045     12.27419        -0.000329      0.000421     -0.000627
      6.69136      5.83556      2.06680        -0.000456      0.000231     -0.000760
      6.80787      7.77638     12.28373         0.000792      0.000111      0.000670
      3.15965      2.77084     12.22043        -0.000251      0.000518      0.000186
      3.04400      0.82855      2.00377        -0.000611     -0.000001      0.000089
      8.48790      5.90711      8.81664         0.000072     -0.000568     -0.000203
      4.92102      5.97638      5.51624         0.000052     -0.000034      0.000031
      1.36273      2.62061      5.47067         0.000118     -0.000462      0.000208
      4.92962      2.55370      8.77239         0.000202     -0.000037      0.000027
 -----------------------------------------------------------------------------------
    total drift:                               -0.000122      0.004788     -0.002164
```

Strain 6 is ε₃ = 2%.

```
point 1
DAV:  32    -0.856160505034E+03   -0.88602E-06   -0.44695E-06 37896   0.148E-02
   1 F= -.85616051E+03 E0= -.85616051E+03  d E =0.000000E+00  mag=     9.7725
  in kB      -8.33219    -8.37417   -15.71108    -0.02635     0.12216    -0.69894
  largest force 181.1 meV/Å
point 2
DAV:  32    -0.856185865401E+03   -0.85753E-06   -0.30040E-06 34572   0.113E-02
   1 F= -.85618587E+03 E0= -.85618587E+03  d E =0.000000E+00  mag=     9.6960
  in kB      -6.73124    -5.00232    -7.40481     0.01043     0.19418     1.34409
  largest force 105.0 meV/Å
point 3
DAV:  19    -0.856029557509E+03   -0.51102E-06   -0.12999E-06 32232   0.116E-02
   1 F= -.85602956E+03 E0= -.85602956E+03  d E =0.000000E+00  mag=     9.5645
  in kB      -5.96315    -6.00098    -8.07327    -0.22773     0.34711    -1.93231
  largest force 728.9 meV/Å
point 4
DAV:  19    -0.856189546223E+03   -0.30515E-06   -0.68996E-07 30108   0.108E-02
   1 F= -.85618955E+03 E0= -.85618955E+03  d E =0.000000E+00  mag=     9.7240
  in kB      -6.57738    -6.26322    -8.97596     0.00603     0.22273    -0.35979
  largest force 72.2 meV/Å
point 5
DAV:  14    -0.856187842837E+03   -0.50638E-06   -0.71171E-07 29424   0.819E-03
   1 F= -.85618784E+03 E0= -.85618784E+03  d E =0.000000E+00  mag=     9.7179
  in kB      -6.54880    -6.06567    -8.79157    -0.00183     0.13993    -0.17903
  largest force 121.1 meV/Å
point 6
DAV:  14    -0.856191223700E+03   -0.10755E-06   -0.29744E-07 28296   0.660E-03
   1 F= -.85619122E+03 E0= -.85619122E+03  d E =0.000000E+00  mag=     9.7149
  in kB      -6.54914    -5.88402    -8.51193     0.00681     0.20756     0.04383
  largest force 28.6 meV/Å
point 7
DAV:  14    -0.856190100437E+03   -0.95461E-07   -0.78199E-07 29016   0.825E-03
   1 F= -.85619010E+03 E0= -.85619010E+03  d E =0.000000E+00  mag=     9.7041
  in kB      -6.56404    -5.54935    -8.10561    -0.00210     0.18776     0.46060
  largest force 72.9 meV/Å
point 8
DAV:  14    -0.856191504356E+03   -0.81272E-08   -0.32389E-07 27120   0.812E-03
   1 F= -.85619150E+03 E0= -.85619150E+03  d E =0.000000E+00  mag=     9.7127
  in kB      -6.56088    -5.82306    -8.44460     0.00459     0.19912     0.13983
  largest force 10.1 meV/Å
point 9
DAV:  30    -0.856191503092E+03   -0.88468E-06   -0.26120E-06 34728   0.119E-02
   1 F= -.85619150E+03 E0= -.85619150E+03  d E =0.000000E+00  mag=     9.7132
  in kB      -6.54589    -5.81188    -8.43285     0.00444     0.19789     0.13721
  largest force 11.1 meV/Å
point 10
DAV:  14    -0.856190229208E+03   -0.96145E-07   -0.45531E-07 27948   0.713E-03
   1 F= -.85619023E+03 E0= -.85619023E+03  d E =0.000000E+00  mag=     9.7100
  in kB      -6.56410    -5.73225    -8.34422    -0.00029     0.16753     0.24493
  largest force 73.2 meV/Å
point 11
DAV:  14    -0.856191566451E+03   -0.36380E-08   -0.20248E-07 26976   0.630E-03
   1 F= -.85619157E+03 E0= -.85619157E+03  d E =0.000000E+00  mag=     9.7114
  in kB      -6.57356    -5.75645    -8.37264     0.00142     0.17843     0.23663
  largest force 9.9 meV/Å
point 12
DAV:  14    -0.856191524166E+03   -0.27190E-07   -0.19804E-07 26016   0.687E-03
   1 F= -.85619152E+03 E0= -.85619152E+03  d E =0.000000E+00  mag=     9.7101
  in kB      -6.56999    -5.74592    -8.37226    -0.00235     0.18024     0.25027
  largest force 20.8 meV/Å
point 13
DAV:  14    -0.856191538886E+03   -0.21675E-07   -0.15126E-07 25896   0.552E-03
   1 F= -.85619154E+03 E0= -.85619154E+03  d E =0.000000E+00  mag=     9.7119
  in kB      -6.55575    -5.78224    -8.38752     0.00329     0.18189     0.19888
  largest force 19.1 meV/Å
point 14
DAV:  14    -0.856191313016E+03   -0.14821E-07   -0.15547E-07 26256   0.558E-03
   1 F= -.85619131E+03 E0= -.85619131E+03  d E =0.000000E+00  mag=     9.7125
  in kB      -6.54484    -5.80702    -8.41169     0.00440     0.18332     0.13563
  largest force 36.4 meV/Å
point 15
DAV:  14    -0.856191592050E+03   -0.99026E-08   -0.14627E-07 26244   0.558E-03
   1 F= -.85619159E+03 E0= -.85619159E+03  d E =0.000000E+00  mag=     9.7116
  in kB      -6.56034    -5.76181    -8.37034     0.00113     0.18015     0.21959
  largest force 8.5 meV/Å
point 16
DAV:  14    -0.856191580595E+03   -0.13672E-07   -0.13072E-07 24624   0.476E-03
   1 F= -.85619158E+03 E0= -.85619158E+03  d E =0.000000E+00  mag=     9.7108
  in kB      -6.55487    -5.76378    -8.38379     0.00136     0.18296     0.20597
  largest force 12.4 meV/Å
point 17
DAV:  14    -0.856191604693E+03   -0.72469E-08   -0.15136E-07 24816   0.550E-03
   1 F= -.85619160E+03 E0= -.85619160E+03  d E =0.000000E+00  mag=     9.7114
  in kB      -6.55178    -5.77475    -8.38599     0.00253     0.18146     0.19537
  largest force 7.5 meV/Å
point 18
DAV:  14    -0.856191551442E+03   -0.11554E-07   -0.16127E-07 25956   0.517E-03
   1 F= -.85619155E+03 E0= -.85619155E+03  d E =0.000000E+00  mag=     9.7125
  in kB      -6.55146    -5.77478    -8.37733     0.00126     0.18191     0.19671
  largest force 20.2 meV/Å
point 19
DAV:  14    -0.856191605437E+03   -0.19114E-07   -0.13984E-07 24900   0.536E-03
   1 F= -.85619161E+03 E0= -.85619161E+03  d E =0.000000E+00  mag=     9.7112
  in kB      -6.55560    -5.76308    -8.37591     0.00153     0.18138     0.21206
  largest force 3.8 meV/Å
point 20
DAV:  14    -0.856191605482E+03   -0.16516E-08   -0.25937E-08 23508   0.197E-03
   1 F= -.85619161E+03 E0= -.85619161E+03  d E =0.000000E+00  mag=     9.7112
  in kB      -6.55644    -5.76395    -8.37627     0.00157     0.18132     0.21218
  largest force 2.1 meV/Å
```

The last point's cell, positions and forces are:

```
  volume of cell :      692.05
      direct lattice vectors                 reciprocal lattice vectors
     7.112353200 -0.001973600  0.140395000     0.141133275  0.000373889 -0.026987883
     0.001891800  6.830193800  0.104518500     0.000430743  0.146710969 -0.019758867
     2.735010900  1.921834500 14.329378600    -0.001385924 -0.001073773  0.070195237

 POSITION                                       TOTAL-FORCE (eV/Angst)
 -----------------------------------------------------------------------------------
      5.29185      0.85048      0.14833         0.000874      0.000017     -0.000369
      4.55756      7.90900     14.42562        -0.001759     -0.000388     -0.000296
      8.08685      6.18883     14.47635        -0.001135     -0.001060     -0.001489
      1.76130      2.57064      0.09886        -0.000218      0.000391      0.001121
      1.40230      6.10904      5.48328         0.000364      0.000412      0.000621
      4.89673      6.04158      9.01548        -0.000202      0.000184     -0.000039
      8.44791      2.62675      9.08967        -0.000058      0.000659     -0.000146
      4.95318      2.69465      5.55946        -0.000080      0.000118     -0.000615
      3.27486      6.22502     12.49733         0.000036      0.000363     -0.000099
      3.08635      4.24983      2.00944         0.000184     -0.000062     -0.000320
      6.57324      2.53434      2.07731         0.001094     -0.000584     -0.000153
      6.76114      4.50943     12.56571         0.000753     -0.000708     -0.000899
      6.66019      5.94533      2.07597         0.000545      0.000051      0.002036
      6.82336      7.92888     12.58155         0.000129     -0.000463     -0.000727
      3.18911      2.81411     12.49805        -0.000829      0.000215     -0.000146
      3.02641      0.83009      1.99239         0.000158      0.000834      0.001464
      8.46171      6.04509      9.00934        -0.000052      0.000216      0.000564
      4.92855      6.11023      5.62507        -0.000085      0.000019     -0.000018
      1.38855      2.69096      5.56445         0.000272     -0.000284     -0.000643
      4.92139      2.62629      8.94926         0.000009      0.000071      0.000155
 -----------------------------------------------------------------------------------
    total drift:                               -0.000579     -0.001443     -0.001198
```

Strain 6 reversed is ε₃ = −2%.

```
point 1
DAV:  30    -0.856156244466E+03   -0.52746E-06   -0.17116E-06 32424   0.959E-03
   1 F= -.85615624E+03 E0= -.85615624E+03  d E =0.000000E+00  mag=     9.4149
  in kB       2.71802     2.89692    11.36601     0.03776     0.05740     0.78437
  largest force 191.7 meV/Å
point 2
DAV:  18    -0.856182456439E+03   -0.84224E-06   -0.40035E-06 36804   0.103E-02
   1 F= -.85618246E+03 E0= -.85618246E+03  d E =0.000000E+00  mag=     9.4615
  in kB       1.54068    -0.04614     4.61544     0.02798     0.07800    -0.98103
  largest force 100.2 meV/Å
point 3
DAV:  19    -0.856127557450E+03   -0.65592E-06   -0.22044E-06 32664   0.139E-02
   1 F= -.85612756E+03 E0= -.85612756E+03  d E =0.000000E+00  mag=     9.5051
  in kB       0.77005    -1.23712     1.78366    -0.04865    -0.41822    -1.10662
  largest force 478.5 meV/Å
point 4
DAV:  19    -0.856186029239E+03   -0.58225E-06   -0.23599E-06 35112   0.105E-02
   1 F= -.85618603E+03 E0= -.85618603E+03  d E =0.000000E+00  mag=     9.4544
  in kB       0.83849     0.31009     3.93477    -0.00915    -0.08961     0.19473
  largest force 58.5 meV/Å
point 5
DAV:  14    -0.856184588339E+03   -0.63039E-07   -0.36345E-07 28128   0.783E-03
   1 F= -.85618459E+03 E0= -.85618459E+03  d E =0.000000E+00  mag=     9.4488
  in kB       0.86000     0.28768     4.02328    -0.00354    -0.09256     0.24513
  largest force 102.2 meV/Å
point 6
DAV:  14    -0.856186741029E+03   -0.48691E-07   -0.27071E-07 27372   0.684E-03
   1 F= -.85618674E+03 E0= -.85618674E+03  d E =0.000000E+00  mag=     9.4572
  in kB       0.97351     0.21833     4.06843    -0.00915    -0.07642    -0.02480
  largest force 26.0 meV/Å
point 7
DAV:  14    -0.856186713652E+03   -0.12245E-07   -0.24189E-07 26280   0.652E-03
   1 F= -.85618671E+03 E0= -.85618671E+03  d E =0.000000E+00  mag=     9.4620
  in kB       1.05854     0.12667     4.10313    -0.00246    -0.08904    -0.18655
  largest force 29.1 meV/Å
point 8
DAV:  14    -0.856186861651E+03   -0.56680E-08   -0.18173E-07 26184   0.594E-03
   1 F= -.85618686E+03 E0= -.85618686E+03  d E =0.000000E+00  mag=     9.4592
  in kB       1.00466     0.17976     4.06379    -0.00759    -0.09008    -0.08706
  largest force 15.8 meV/Å
point 9
DAV:  14    -0.856186431810E+03   -0.16960E-07   -0.23476E-07 26520   0.691E-03
   1 F= -.85618643E+03 E0= -.85618643E+03  d E =0.000000E+00  mag=     9.4567
  in kB       0.96763     0.23620     4.05211    -0.01603    -0.09363    -0.01346
  largest force 46.1 meV/Å
point 10
DAV:  14    -0.856186919116E+03   -0.95752E-08   -0.20528E-07 26232   0.619E-03
   1 F= -.85618692E+03 E0= -.85618692E+03  d E =0.000000E+00  mag=     9.4590
  in kB       1.01907     0.18550     4.08232    -0.00869    -0.09309    -0.09563
  largest force 4.2 meV/Å
point 11
DAV:  14    -0.856186887476E+03   -0.27598E-07   -0.18476E-07 25368   0.566E-03
   1 F= -.85618689E+03 E0= -.85618689E+03  d E =0.000000E+00  mag=     9.4589
  in kB       1.01259     0.20106     4.06854    -0.01276    -0.09815    -0.08714
  largest force 11.7 meV/Å
point 12
DAV:  14    -0.856186923950E+03   -0.13177E-07   -0.13133E-07 24276   0.535E-03
   1 F= -.85618692E+03 E0= -.85618692E+03  d E =0.000000E+00  mag=     9.4584
  in kB       1.01368     0.19774     4.06642    -0.01119    -0.09947    -0.08421
  largest force 5.6 meV/Å
point 13
DAV:  31    -0.856186922539E+03   -0.88102E-06   -0.26458E-06 34368   0.118E-02
   1 F= -.85618692E+03 E0= -.85618692E+03  d E =0.000000E+00  mag=     9.4590
  in kB       1.01837     0.20778     4.08388    -0.01076    -0.10084    -0.08609
  largest force 2.2 meV/Å
point 14
DAV:  14    -0.856186923895E+03   -0.20293E-07   -0.15760E-07 26232   0.401E-03
   1 F= -.85618692E+03 E0= -.85618692E+03  d E =0.000000E+00  mag=     9.4584
  in kB       1.01260     0.19682     4.06741    -0.01116    -0.09953    -0.08464
  largest force 2.8 meV/Å
```

The last point's cell, positions and forces are:

```
  volume of cell :      664.91
      direct lattice vectors                 reciprocal lattice vectors
     7.112353200 -0.001973600  0.134889400     0.141133276  0.000373889 -0.028089430
     0.001891800  6.830193800  0.100419700     0.000430743  0.146710969 -0.020565352
     2.735010900  1.921834500 13.767442200    -0.001385925 -0.001073773  0.073060349

 POSITION                                       TOTAL-FORCE (eV/Angst)
 -----------------------------------------------------------------------------------
      5.27674      0.84683      0.13543        -0.000838     -0.000398     -0.002620
      4.57158      7.90987     13.86735        -0.001367     -0.000745     -0.000118
      8.08161      6.18455     13.90660         0.001911     -0.001519     -0.000511
      1.76538      2.57204      0.09659        -0.000412      0.001604      0.001090
      1.39259      6.10480      5.15559        -0.000499      0.000127      0.000726
      4.97190      6.04068      8.75180        -0.000122      0.000264     -0.000569
      8.45968      2.63511      8.84540        -0.000109      0.000226     -0.000139
      4.87972      2.69982      5.25244        -0.000299      0.000076     -0.000145
      3.26567      6.22768     11.96930        -0.000091     -0.000070      0.001276
      3.09558      4.24849      1.99671        -0.000394     -0.000095      0.000781
      6.58165      2.52930      2.03366         0.000372      0.000291     -0.000980
      6.75119      4.50791     12.00659         0.001139     -0.000325     -0.000510
      6.66181      5.94652      2.03394         0.001174     -0.000233     -0.000107
      6.81164      7.91534     12.02390         0.000135      0.000474     -0.000910
      3.18592      2.81024     11.96876        -0.001003     -0.000312      0.000602
      3.03652      0.84087      1.97887         0.000694     -0.000247      0.001253
      8.52574      6.05321      8.63732         0.000025      0.000455      0.000442
      4.90452      6.11228      5.40353        -0.000198      0.000133     -0.000476
      1.32599      2.68657      5.36432        -0.000143      0.000013      0.000370
      4.94713      2.62846      8.59943         0.000024      0.000282      0.000544
 -----------------------------------------------------------------------------------
    total drift:                                0.001486     -0.002681     -0.001155
```

### From the stresses to their changes

With a finite basis, VASP's normal stresses carry an offset, which its energies don't, and which falls as one over the volume. It can be read from any strain that changes the volume, provided that both its cells settled and stayed in the same state. Between the two signs, Simpson's rule gives the work per volume as (σ₊ + 4σ₀ + σ₋)·ε/3, and the excess of that over the rise in energy per volume, divided by the change in relative volume, is the offset.

| strain | work (MPa) | rise in energy (MPa) | change in relative volume | offset (GPa) |
| --- | --- | --- | --- | --- |
| 4 | 10.98 | -1.03 | 0.040 | 0.300 |
| 5 | 9.81 | -1.90 | 0.040 | 0.293 |
| 6 | 11.09 | -1.11 | 0.040 | 0.305 |

Their median, 0.300 GPa, times the unstrained volume over the cell's own, is taken off every normal stress from here on. The values span 0.012 GPa. That leaves the unstrained cell with a stress of 0.015 0.013 0.008 -0.009 -0.001 -0.001 GPa.

Strain 1. Less the offset, the relaxed stress is 0.013 0.060 -0.023 -0.002 0.009 0.008 GPa, and the opposite strain's 0.010 -0.023 0.019 -0.019 -0.001 -0.009. Half their difference is 0.002 0.041 -0.021 0.008 0.005 0.009 GPa. From the first points, with the atoms clamped, it is -0.006 0.012 -0.004 0.608 -0.001 0.237 GPa. The atoms relaxed away from where the strain put them. Taking half the difference between the two signs, the root mean square and the largest shift of each element are, in mÅ: V 7.3 and 8.7; Sr 49.5 and 50.8; Po 53.8 and 63.5.

Strain 2. Less the offset, the relaxed stress is -0.074 -0.029 -0.052 0.000 0.132 0.004 GPa, and the opposite strain's 0.074 0.017 0.016 -0.013 -0.126 -0.005. Half their difference is -0.074 -0.023 -0.034 0.006 0.129 0.004 GPa. From the first points, with the atoms clamped, it is -0.249 0.334 0.109 -0.001 0.744 -0.007 GPa. The atoms relaxed away from where the strain put them. Taking half the difference between the two signs, the root mean square and the largest shift of each element are, in mÅ: V 8.0 and 9.5; Sr 15.8 and 18.2; Po 44.2 and 56.3.

Strain 3. Less the offset, the relaxed stress is 0.025 0.010 -0.006 0.001 0.006 0.546 GPa, and the opposite strain's 0.022 0.006 -0.008 -0.020 0.003 -0.538. Half their difference is 0.001 0.002 0.001 0.010 0.002 0.542 GPa. From the first points, with the atoms clamped, it is 0.003 -0.012 0.006 0.236 -0.008 0.633 GPa. The atoms relaxed away from where the strain put them. Taking half the difference between the two signs, the root mean square and the largest shift of each element are, in mÅ: V 2.7 and 3.4; Sr 6.1 and 9.4; Po 19.2 and 26.0.

Strain 4. Less the offset, the relaxed stress is 0.989 0.429 0.385 -0.007 -0.056 0.003 GPa, and the opposite strain's -1.205 -0.427 -0.380 -0.010 0.047 -0.002. Half their difference is 1.097 0.428 0.382 0.002 -0.051 0.002 GPa. From the first points, with the atoms clamped, it is 1.283 0.475 0.556 -0.003 -0.170 0.004 GPa. The atoms relaxed away from where the strain put them. Taking half the difference between the two signs, the root mean square and the largest shift of each element are, in mÅ: V 4.2 and 5.8; Sr 14.1 and 18.7; Po 17.7 and 24.7.

Strain 5. Less the offset, the relaxed stress is 0.438 1.406 0.328 0.015 -0.020 0.002 GPa, and the opposite strain's -0.423 -1.789 -0.286 -0.043 0.010 -0.002. Half their difference is 0.431 1.597 0.307 0.029 -0.015 0.002 GPa. From the first points, with the atoms clamped, it is 0.476 1.874 0.571 0.010 0.225 -0.009 GPa. The atoms relaxed away from where the strain put them. Taking half the difference between the two signs, the root mean square and the largest shift of each element are, in mÅ: V 6.2 and 7.6; Sr 8.6 and 10.2; Po 21.5 and 29.1.

Strain 6. Less the offset, the relaxed stress is 0.361 0.282 0.543 -0.018 -0.021 0.000 GPa, and the opposite strain's -0.408 -0.326 -0.713 0.010 0.008 0.001. Half their difference is 0.384 0.304 0.628 -0.014 -0.015 -0.001 GPa. From the first points, with the atoms clamped, it is 0.559 0.570 1.360 -0.003 0.074 0.003 GPa. The atoms relaxed away from where the strain put them. Taking half the difference between the two signs, the root mean square and the largest shift of each element are, in mÅ: V 6.2 and 8.6; Sr 58.3 and 59.3; Po 27.0 and 34.2.

### Checks

The energies give a second estimate of each strain's stiffness, ε·Cε/|ε|², which owes nothing to the stresses. It can be much noisier, since the number of plane waves changes in steps with the cell, and so is only a check against gross errors. The sag is the work done on a cell, by the trapezoid rule, less its rise in energy, as a mean over the two signs. It is near zero if the response is linear, and large if the atoms or electrons fell into another state.

| strain | stiffness from the stresses (GPa) | from the energies (GPa) | mean sag (meV/atom) | largest shift of an atom (mÅ) | largest stress that the fit misses (GPa) |
| --- | --- | --- | --- | --- | --- |
| 1 | 0.3 | 0.2 | 0.004 | 65.6 | 0.001 |
| 2 | 4.3 | 4.5 | -0.015 | 57.9 | 0.004 |
| 3 | 18.1 | 17.8 | 0.021 | 27.1 | 0.001 |
| 4 | 54.8 | 55.0 | -0.008 | 25.3 | 0.001 |
| 5 | 79.9 | 80.0 | -0.006 | 29.9 | 0.001 |
| 6 | 31.4 | 31.3 | 0.003 | 67.7 | 0.005 |

To test the strain's size, strain 3 was repeated at half of it.

For ε₆ = 1.5%, the points were:

```
point 1
DAV:  31    -0.856205766553E+03   -0.61368E-06   -0.12554E-06 31344   0.104E-02
   1 F= -.85620577E+03 E0= -.85620577E+03  d E =0.000000E+00  mag=     9.5960
  in kB      -3.16879    -3.01741    -3.02823    -3.21355    -1.11247     0.04492
  largest force 36.5 meV/Å
point 2
DAV:  11    -0.856207196789E+03   -0.87265E-06   -0.28785E-06 33156   0.135E-02
   1 F= -.85620720E+03 E0= -.85620720E+03  d E =0.000000E+00  mag=     9.6025
  in kB      -3.20013    -3.16008    -3.04195    -2.73571     0.06590    -0.03901
  largest force 17.1 meV/Å
point 3
DAV:  10    -0.856206054893E+03   -0.51066E-06   -0.33195E-06 38304   0.157E-02
   1 F= -.85620605E+03 E0= -.85620605E+03  d E =0.000000E+00  mag=     9.6015
  in kB      -3.18330    -3.16053    -3.07617    -2.70126     0.15340    -0.07929
  largest force 91.8 meV/Å
point 4
DAV:   9    -0.856207197761E+03    0.11313E-06   -0.91150E-06 56592   0.283E-02
   1 F= -.85620720E+03 E0= -.85620720E+03  d E =0.000000E+00  mag=     9.6023
  in kB      -3.18344    -3.13265    -3.03984    -2.77512    -0.05867    -0.02189
  largest force 19.0 meV/Å
point 5
DAV:  14    -0.856207095930E+03   -0.18423E-07   -0.17166E-07 26172   0.635E-03
   1 F= -.85620710E+03 E0= -.85620710E+03  d E =0.000000E+00  mag=     9.6013
  in kB      -3.19164    -3.13510    -3.06110    -2.80387    -0.10669    -0.01993
  largest force 28.9 meV/Å
point 6
DAV:  14    -0.856207226918E+03   -0.21311E-07   -0.17832E-07 26004   0.611E-03
   1 F= -.85620723E+03 E0= -.85620723E+03  d E =0.000000E+00  mag=     9.6022
  in kB      -3.18695    -3.14755    -3.04168    -2.75605     0.00405    -0.04022
  largest force 16.5 meV/Å
point 7
DAV:  14    -0.856207211252E+03   -0.18525E-07   -0.12112E-07 25536   0.506E-03
   1 F= -.85620721E+03 E0= -.85620721E+03  d E =0.000000E+00  mag=     9.6028
  in kB      -3.18566    -3.15433    -3.03417    -2.73584     0.04850    -0.04229
  largest force 17.7 meV/Å
point 8
DAV:  14    -0.856207251769E+03   -0.13795E-07   -0.12561E-07 24888   0.521E-03
   1 F= -.85620725E+03 E0= -.85620725E+03  d E =0.000000E+00  mag=     9.6023
  in kB      -3.19190    -3.15292    -3.05491    -2.74903     0.02608    -0.03330
  largest force 7.5 meV/Å
point 9
DAV:  14    -0.856207259647E+03   -0.30261E-07   -0.18586E-07 25404   0.633E-03
   1 F= -.85620726E+03 E0= -.85620726E+03  d E =0.000000E+00  mag=     9.6023
  in kB      -3.19411    -3.15215    -3.04784    -2.75489     0.00638    -0.03048
  largest force 4.5 meV/Å
point 10
DAV:  14    -0.856207259761E+03   -0.63665E-08   -0.40854E-08 23976   0.240E-03
   1 F= -.85620726E+03 E0= -.85620726E+03  d E =0.000000E+00  mag=     9.6023
  in kB      -3.19204    -3.15024    -3.04588    -2.75492     0.00640    -0.03055
  largest force 4.0 meV/Å
```

For ε₆ = −1.5%, the points were:

```
point 1
DAV:  31    -0.856206306774E+03   -0.49855E-06   -0.26975E-06 33120   0.997E-03
   1 F= -.85620631E+03 E0= -.85620631E+03  d E =0.000000E+00  mag=     9.5915
  in kB      -3.15292    -3.13944    -2.96470     3.07491     1.26299    -0.03759
  largest force 35.6 meV/Å
point 2
DAV:  12    -0.856207673998E+03   -0.72351E-06   -0.33580E-06 36312   0.116E-02
   1 F= -.85620767E+03 E0= -.85620767E+03  d E =0.000000E+00  mag=     9.5886
  in kB      -3.20950    -3.08341    -3.01396     2.60267     0.12465     0.04963
  largest force 19.3 meV/Å
point 3
DAV:  10    -0.856206482838E+03   -0.72014E-06   -0.42936E-06 41136   0.166E-02
   1 F= -.85620648E+03 E0= -.85620648E+03  d E =0.000000E+00  mag=     9.5914
  in kB      -3.16781    -3.09487    -2.96097     2.52631    -0.14008     0.01206
  largest force 89.6 meV/Å
point 4
DAV:   9    -0.856207671507E+03    0.75647E-06   -0.61259E-06 45876   0.297E-02
   1 F= -.85620767E+03 E0= -.85620767E+03  d E =0.000000E+00  mag=     9.5898
  in kB      -3.17127    -3.11484    -3.01919     2.60851     0.11504    -0.03441
  largest force 28.5 meV/Å
point 5
DAV:  14    -0.856207620613E+03   -0.10245E-07   -0.14672E-07 26208   0.466E-03
   1 F= -.85620762E+03 E0= -.85620762E+03  d E =0.000000E+00  mag=     9.5917
  in kB      -3.17736    -3.15945    -3.03889     2.62269     0.13700    -0.06177
  largest force 27.2 meV/Å
point 6
DAV:  14    -0.856207701899E+03   -0.10012E-07   -0.15634E-07 26172   0.582E-03
   1 F= -.85620770E+03 E0= -.85620770E+03  d E =0.000000E+00  mag=     9.5900
  in kB      -3.20083    -3.10198    -3.01922     2.60800     0.12720     0.01725
  largest force 17.6 meV/Å
point 7
DAV:  14    -0.856207481689E+03   -0.12369E-08   -0.19074E-07 26268   0.527E-03
   1 F= -.85620748E+03 E0= -.85620748E+03  d E =0.000000E+00  mag=     9.5888
  in kB      -3.20637    -3.06441    -2.97999     2.60531     0.11482     0.07169
  largest force 38.1 meV/Å
point 8
DAV:  31    -0.856207700196E+03   -0.78748E-06   -0.37934E-06 35052   0.155E-02
   1 F= -.85620770E+03 E0= -.85620770E+03  d E =0.000000E+00  mag=     9.5906
  in kB      -3.19710    -3.09950    -3.00863     2.60725     0.12740     0.01570
  largest force 16.5 meV/Å
point 9
DAV:  14    -0.856206136954E+03   -0.67936E-07   -0.49601E-07 28296   0.759E-03
   1 F= -.85620614E+03 E0= -.85620614E+03  d E =0.000000E+00  mag=     9.5886
  in kB      -3.18311    -3.11046    -2.99664     2.62730     0.15588    -0.02357
  largest force 77.8 meV/Å
point 10
DAV:  14    -0.856207714300E+03    0.93714E-08   -0.27035E-07 27096   0.797E-03
   1 F= -.85620771E+03 E0= -.85620771E+03  d E =0.000000E+00  mag=     9.5895
  in kB      -3.19080    -3.11651    -3.01515     2.62810     0.15937    -0.01811
  largest force 17.8 meV/Å
point 11
DAV:  14    -0.856207764352E+03   -0.12144E-07   -0.11438E-07 25416   0.506E-03
   1 F= -.85620776E+03 E0= -.85620776E+03  d E =0.000000E+00  mag=     9.5905
  in kB      -3.19044    -3.12140    -3.01837     2.62655     0.16058    -0.02433
  largest force 12.5 meV/Å
point 12
DAV:  14    -0.856207713292E+03   -0.28944E-07   -0.16823E-07 25776   0.598E-03
   1 F= -.85620771E+03 E0= -.85620771E+03  d E =0.000000E+00  mag=     9.5903
  in kB      -3.20380    -3.11241    -3.01878     2.62107     0.15790     0.01041
  largest force 18.0 meV/Å
point 13
DAV:  14    -0.856207748592E+03   -0.99972E-08   -0.12047E-07 25584   0.535E-03
   1 F= -.85620775E+03 E0= -.85620775E+03  d E =0.000000E+00  mag=     9.5891
  in kB      -3.19642    -3.10232    -3.01934     2.61941     0.15111     0.00485
  largest force 14.2 meV/Å
point 14
DAV:  14    -0.856207634705E+03   -0.25007E-07   -0.21957E-07 26772   0.606E-03
   1 F= -.85620763E+03 E0= -.85620763E+03  d E =0.000000E+00  mag=     9.5911
  in kB      -3.18045    -3.11248    -2.99217     2.63169     0.14672    -0.01473
  largest force 21.0 meV/Å
point 15
DAV:  14    -0.856207767964E+03   -0.15083E-07   -0.14008E-07 26196   0.551E-03
   1 F= -.85620777E+03 E0= -.85620777E+03  d E =0.000000E+00  mag=     9.5904
  in kB      -3.19695    -3.12287    -3.02555     2.62556     0.16263    -0.01718
  largest force 7.5 meV/Å
point 16
DAV:  14    -0.856207776804E+03   -0.11307E-07   -0.88149E-08 23964   0.416E-03
   1 F= -.85620778E+03 E0= -.85620778E+03  d E =0.000000E+00  mag=     9.5901
  in kB      -3.19269    -3.10586    -3.01087     2.62398     0.15052     0.00169
  largest force 7.1 meV/Å
point 17
DAV:  14    -0.856207775680E+03   -0.13089E-07   -0.10612E-07 24096   0.477E-03
   1 F= -.85620778E+03 E0= -.85620778E+03  d E =0.000000E+00  mag=     9.5899
  in kB      -3.19209    -3.10516    -3.01159     2.62276     0.15094    -0.00090
  largest force 6.2 meV/Å
point 18
DAV:  14    -0.856207779023E+03   -0.12093E-07   -0.10206E-07 24264   0.449E-03
   1 F= -.85620778E+03 E0= -.85620778E+03  d E =0.000000E+00  mag=     9.5900
  in kB      -3.19226    -3.11256    -3.01977     2.62356     0.15850    -0.01355
  largest force 7.1 meV/Å
point 19
DAV:  14    -0.856207781314E+03   -0.87457E-08   -0.84832E-08 23700   0.422E-03
   1 F= -.85620778E+03 E0= -.85620778E+03  d E =0.000000E+00  mag=     9.5901
  in kB      -3.19126    -3.10881    -3.01581     2.62373     0.15259    -0.00561
  largest force 6.3 meV/Å
point 20
DAV:  32    -0.856207774765E+03   -0.97440E-07   -0.30548E-06 33432   0.131E-02
   1 F= -.85620777E+03 E0= -.85620777E+03  d E =0.000000E+00  mag=     9.5900
  in kB      -3.19233    -3.11338    -3.00083     2.62205     0.15205    -0.00581
  largest force 3.6 meV/Å
point 21
DAV:  14    -0.856207775618E+03   -0.14501E-07   -0.11972E-07 26256   0.349E-03
   1 F= -.85620778E+03 E0= -.85620778E+03  d E =0.000000E+00  mag=     9.5899
  in kB      -3.19144    -3.10542    -3.01066     2.62228     0.15097    -0.00098
  largest force 3.1 meV/Å
```

Less the offset, the relaxed stress is 0.019 0.015 0.004 -0.001 0.003 0.275 GPa, and the opposite strain's 0.019 0.010 0.001 -0.015 0.000 -0.262. Half their difference is 0.000 0.002 0.002 0.007 0.001 0.269 GPa. Doubled, that is 0.000 0.004 0.004 0.014 0.003 0.538 GPa, against the whole strain's 0.001 0.002 0.001 0.010 0.002 0.542. The difference has a part of 0.0013 GPa that is common to the three normal stresses, and at most 0.0041 GPa besides. The first is read as noise in the pressure, which any strain would have, and over a normal strain of 2% it is 0.06 GPa in a constant. The second holds noise as well as any curvature, and over the whole strain's smallest component, 3%, it is 0.14 GPa.

### The tensor

A least-squares fit of a tensor with the crystal's symmetry to all these stresses has 15 to spare. It leaves at most 0.26 GPa unexplained in a constant, and a standard deviation of 0.09 GPa. With the atoms relaxed it is, in GPa:

```
    54.8     21.5     19.2      0.1     -2.5      0.1
    21.5     79.9     15.3      1.4     -0.8      0.1
    19.2     15.3     31.4     -0.7     -1.0      0.0
     0.1      1.4     -0.7      0.3      0.2      0.3
    -2.5     -0.8     -1.0      0.2      4.3      0.1
     0.1      0.1      0.0      0.3      0.1     18.1
```

With the atoms clamped it is:

```
    64.1     23.8     27.9     -0.2     -8.4      0.1
    23.8     93.7     28.5      0.4     11.2     -0.4
    27.9     28.5     68.0     -0.2      3.6      0.2
    -0.2      0.4     -0.2     20.3      0.0      7.9
    -8.4     11.2      3.6      0.0     24.8     -0.3
     0.1     -0.4      0.2      7.9     -0.3     21.1
```

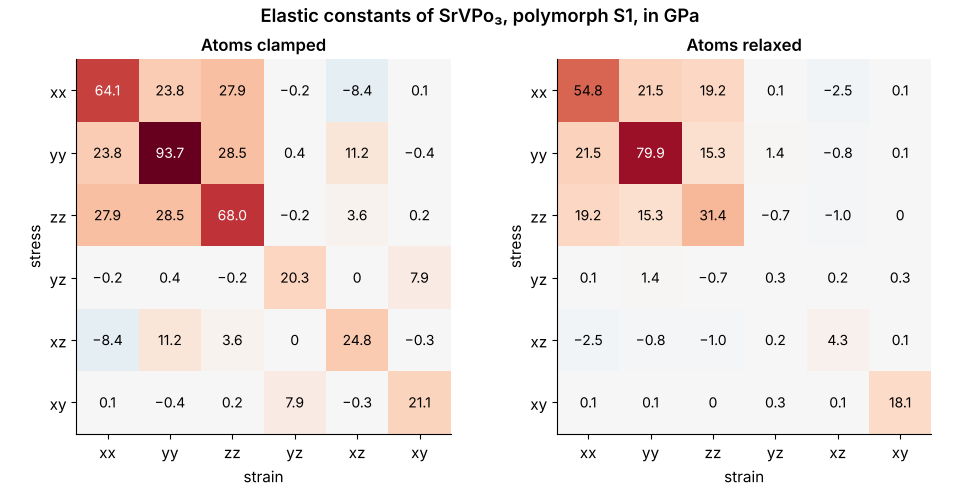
The elastic constants of polymorph S1 in GPa, with the atoms carried along by the strain (left) and after they relax (right). The atoms' own relaxation lowers the six diagonal constants by 14 to 99%.

The error bar of a constant is taken as the root of the summed squares of the fit's scatter and the change with the size of the strain, which is √(0.09² + 0.14²) = 0.16 GPa. A constant with an index of 1, 2 or 3 also has the noise in the pressure, which makes √(0.16² + 0.06²) = 0.18 GPa. It covers those alone, as far as the runs here test them. It leaves out the k-mesh, which wasn't tested, the cutoff, the Fourier grids, the limit on forces, the stress left in the unstrained cell, the functional's error and the effect of temperature.

A crystal is mechanically stable if every strain costs energy, which needs all six eigenvalues to be positive in Kelvin's form, where each shear's row and column is multiplied by √2. They are 0.4, 8.3, 20.5, 36.1, 45.9 and 100.1 GPa. It is mechanically stable, since the tensor's least eigenvalue is 0.4 GPa, for a strain in the proportions ε₄ = 1. This tests uniform strains only. The atoms relax within each strained cell's own size and symmetry, so an unstable vibration need not show.

Its stability has little margin, since 117 of 1,000 tensors drawn with the error bars as standard deviations are unstable.

### A polycrystal's moduli

The compliance is the tensor's inverse. In 1/TPa it is:

```
   25.04    -3.36   -13.99   -32.75    12.23     0.45
   -3.36    17.05    -8.58  -110.87     4.08     1.88
  -13.99    -8.58    48.24   174.49    -6.32    -3.00
  -32.75  -110.87   174.49  4814.41  -216.62   -83.19
   12.23     4.08    -6.32  -216.62   248.97     2.41
    0.45     1.88    -3.00   -83.19     2.41    56.82
```

Voigt's bound gives every grain the same strain. With A = C₁₁ + C₂₂ + C₃₃ = 166.1, B = C₁₂ + C₁₃ + C₂₃ = 55.9 and D = C₄₄ + C₅₅ + C₆₆ = 22.6 GPa, the bulk modulus is (A + 2B)/9 = 30.9 GPa and the shear modulus (A − B + 3D)/15 = 11.9 GPa. Reuss's bound gives every grain the same stress. The same sums of the compliance are A′ = 90.33, B′ = -25.93 and D′ = 5120.20 per TPa, so the bulk modulus is 1/(A′ + 2B′) = 26.0 GPa and the shear modulus 15/(4A′ − 4B′ + 3D′) = 0.9 GPa.

Hill's means of the two bounds are K = 28.4 GPa and G = 6.4 GPa. Young's modulus is then 9KG/(3K + G) = 17.9 GPa, and Poisson's ratio (3K − 2G)/(6K + 2G) = 0.395. The universal index of anisotropy comes from the ratios of the bounds, as 5 × 11.874/0.948 + 30.881/26.001 − 6 = 57.82, where an isotropic solid has 0. The bounds are so far apart that the means are only a rough guide.

Pugh's ratio K/G is 4.44. The larger it is, the more easily the crystal shears for its resistance to compression.

### How it depends on direction

Written with four indices, C_ijkl is the entry of Voigt's matrix, and S_ijkl is that of the compliance above, halved for each of its two pairs of indices that is a shear. Along a unit vector n, Young's modulus is 1/(S_ijkl n_i n_j n_k n_l), and the linear compressibility, by which a pressure shortens that direction, is S_ijkk n_i n_j. The shear modulus and Poisson's ratio also depend on a second direction at right angles, so the table has their ranges. The squares of the three sound speeds are the eigenvalues of C_ijkl n_j n_l over the density. The directions are those of the conventional cell.

| direction | Young's modulus (GPa) | linear compressibility (1/TPa) | shear modulus (GPa) | Poisson's ratio | sound speeds (km/s) |
| --- | --- | --- | --- | --- | --- |
| [1 0 0] | 67.6 | 5.57 | 0.2 to 18.1 | 0.25 to 0.37 | 0.17, 1.55, 3.27 |
| [0 1 0] | 39.1 | 7.89 | 4.0 to 18.1 | -0.41 to 1.10 | 0.75, 1.55, 2.70 |
| [0 0 1] | 6.2 | 30.48 | 0.2 to 4.6 | -0.16 to 0.97 | 0.56, 0.85, 2.00 |
| [1 1 0] | 45.1 | 6.82 | 0.4 to 20.8 | -0.37 to 1.07 | 0.57, 1.71, 2.90 |
| [1 −1 0] | 44.9 | 6.73 | 0.4 to 20.8 | -0.20 to 0.90 | 0.53, 1.71, 2.89 |
| [1 0 1] | 1.0 | 34.40 | 1.0 to 6.8 | -0.02 to 0.99 | 1.03, 1.45, 2.00 |
| [1 0 −1] | 2.4 | 15.27 | 0.3 to 4.8 | -0.08 to 1.04 | 0.84, 1.03, 1.97 |
| [0 1 1] | 9.1 | 27.01 | 0.3 to 8.9 | -0.76 to 1.51 | 0.95, 1.20, 1.99 |
| [0 1 −1] | 5.4 | 24.76 | 0.3 to 5.6 | -0.23 to 1.09 | 0.64, 1.02, 2.06 |
| [1 1 1] | 1.8 | 30.67 | 0.6 to 12.1 | -0.38 to 1.32 | 1.10, 1.38, 2.13 |
| [1 1 −1] | 2.9 | 10.50 | 0.3 to 6.1 | -0.18 to 1.15 | 0.89, 1.14, 2.04 |
| [1 −1 1] | 1.0 | 30.05 | 1.1 to 7.9 | -0.02 to 0.99 | 1.11, 1.45, 2.06 |
| [1 −1 −1] | 3.5 | 16.42 | 0.4 to 9.4 | -0.60 to 1.54 | 1.03, 1.25, 2.01 |

Over all directions, given as Cartesian unit vectors, Young's modulus runs from 0.8 GPa along (-0.05, 0.68, 0.73) to 69.1 GPa along (0.00, 1.00, 0.02), and the linear compressibility runs from -3.79 per TPa along (0.23, 0.84, -0.48) to 34.60 per TPa along (0.16, 0.46, 0.88). The shear modulus runs from 0.2 to 21.4 GPa, and Poisson's ratio from -2.69 to 3.58. It lengthens along one direction under pressure. For some directions of pull it widens sideways, with a negative Poisson's ratio.

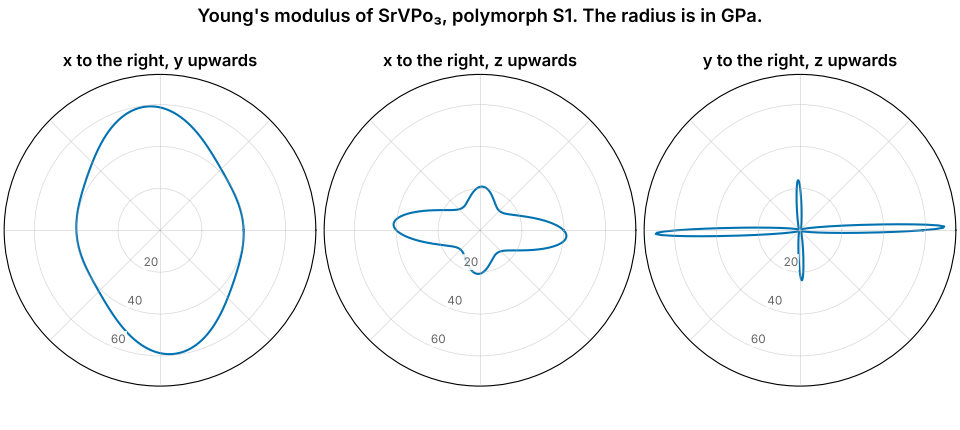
Young's modulus of polymorph S1 along each direction in the three Cartesian planes. An isotropic solid would give three equal circles. Over all directions, in these planes or not, it runs from 0.8 to 69.1 GPa.

### Sound and the Debye temperature

With the standard atomic masses, or that of one of its longest-lived isotopes for an element that has none, the cell's 3062.04 u in 678.48 Å³ make a density ρ of 7.494 g/cm³. In a polycrystal the longitudinal speed is √((K + 4G/3)/ρ) = 2.222 km/s and the transverse √(G/ρ) = 0.925 km/s. With these as v_l and v_t, Debye's mean speed is v = [(2/v_t³ + 1/v_l³)/3]^(−1/3) = 1.046 km/s. Averaging the single crystal's own 1/v³ over directions gives 0.797 km/s instead. With 20 atoms in the cell, Debye's wave number is k_D = (6π² N/V)^(1/3) = 1.2041 per Å, and the Debye temperature is ħ k_D v/k_B = 96 K. It governs the lattice's heat capacity at low temperatures, and ignores the optical branches.

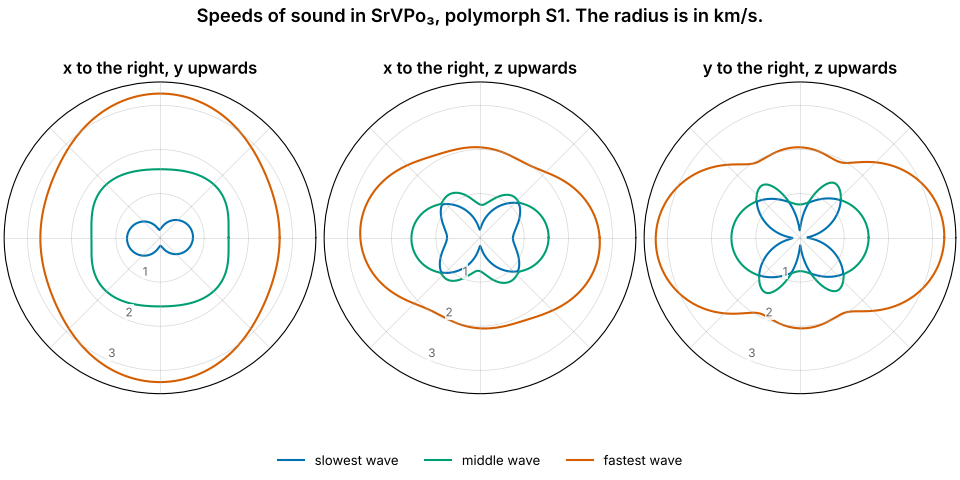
The phase speeds of the three sound waves of polymorph S1 along each direction in the three Cartesian planes. In these planes the slowest falls to 0.17 km/s, and the fastest reaches 3.27 km/s.

For error bars, the working above was repeated on 1,000 tensors. In each, every independent constant was shifted by a Gaussian draw with a standard deviation of 0.16 GPa. The noise in the pressure, 0.06 GPa, was drawn once for all the constants whose indices are both at most 3, and separately for each that has one such index. 117 of those tensors were unstable, and were left out. Half the range that holds the middle 68% of the results gives K = 28.4 ± 0.2 GPa, G = 6.4 ± 0.3 GPa, a Young's modulus of 17.9 ± 0.8 GPa, a Poisson's ratio of 0.395 ± 0.004, a longitudinal speed of 2.22 ± 0.02 km/s, a transverse speed of 0.92 ± 0.02 km/s and a Debye temperature of 96 ± 2 K. These leave out the uncertainty of Hill's mean itself, which the bounds put within ±2.4 GPa for K and ±5.5 GPa for G.

### Films

A film that is held to a substrate has an equal strain e in its plane and no stress on its faces. Its energy per volume is M e², where M is the plane's biaxial modulus, and its strain along the normal is proportional to e. The tensor gives these for the low-index planes:

| plane | biaxial modulus (GPa) | normal strain over e | energy at a misfit of 2% (meV/atom) |
| --- | --- | --- | --- |
| (1 0 0) | 29.0 | -1.34 | 2.5 |
| (0 1 0) | 53.7 | -0.79 | 4.6 |
| (0 0 1) | 66.1 | -1.15 | 5.6 |
| (1 1 0) | 37.1 | -1.04 | 3.1 |
| (1 0 1) | 22.1 | -1.67 | 1.9 |
| (1 0 −1) | 22.0 | -1.62 | 1.9 |
| (1 −1 0) | 47.8 | -0.69 | 4.0 |
| (0 1 1) | 51.3 | -1.04 | 4.3 |
| (0 1 −1) | 47.0 | -1.10 | 4.0 |
| (1 1 1) | 48.6 | -0.76 | 4.1 |
| (1 1 −1) | 29.3 | -1.37 | 2.5 |
| (1 −1 1) | 30.5 | -1.30 | 2.6 |
| (1 −1 −1) | 39.6 | -1.19 | 3.4 |

### How far to trust it

These are the constants of a perfect crystal at 0 K without vibrations. Warming usually softens a crystal, and pores soften a polycrystal much more. No error bar here covers the functional's own error.

## Vibrations at the zone centre, in DFT: polymorph S1 of SrVPo3

### The relaxed cell

A calculation with spin can converge on a state that isn't the lowest. With a U, here 4.26 eV on V, several fillings of a partly filled shell can each be self-consistent too. So a single point in r²SCAN+rVV10+U came before the relaxation, on a coarse k-mesh and with scf.lower_state_search set to standard. At that setting our DFT code can try other magnetic orders of the same cell and keep a lower one. It doesn't always try any, and no setting proves that a state is the lowest.

That run ended at an energy of -228706.5155 eV, with a net moment of 0.09 μB in its cell. It left the order that it started from, going from parallel moments on 4 V to opposed moments (2 V up, 2 V down). The relaxed cell has a net moment of 0.80 μB, with opposed moments (2 V up, 2 V down). The sizes of its atoms' moments differ from the single point's by up to 0.31 μB. The table has each atom that was given a starting moment or ended either run with at least 0.3 μB. These moments needn't add up to the cell's.

| Atom | Start (μB) | After the single point (μB) | Relaxed (μB) |
|---|---:|---:|---:|
| V1 | 1.69 | -2.47 | -2.78 |
| V2 | 1.69 | 2.51 | 2.80 |
| V3 | 1.69 | -2.67 | -2.80 |
| V4 | 1.69 | 2.68 | 2.82 |

Frequencies are curvatures of the energy at its minimum, and a low one moves a lot with a small error in the structure. So the cell and the atoms were relaxed again with the settings that give the forces: r²SCAN+rVV10 with a Hubbard U of 4.26 eV on V in our DFT code, with projector-augmented waves up to 500 eV and a mesh of 5×5×3 k-points through Γ. All the runs here are without spin–orbit coupling. Our DFT code's steps follow, between which the energy can also shift slightly as the basis follows the cell. The aim was forces under 0.004 eV/Å and stresses under 0.01 GPa.

| Step | Energy above the lowest (meV/atom) | Largest force component (eV/Å) | Pressure (GPa) |
| --- | --- | --- | --- |
| 1 | 172.397 | 1.6857 | 3.030 |
| 2 | 98.009 | 0.5822 | -0.876 |
| 3 | 55.055 | 0.2480 | 0.020 |
| 4 | 52.129 | 0.1346 | -0.087 |
| 5 | 49.302 | 0.0558 | 0.275 |
| 6 | 49.877 | 0.0467 | -0.060 |
| 7 | 48.123 | 0.0818 | -0.146 |
| 8 | 44.255 | 0.1611 | -0.081 |
| 9 | 39.805 | 0.1112 | -0.080 |
| 10 | 38.431 | 0.0935 | 0.200 |
| 11 | 38.221 | 0.0189 | 0.017 |
| 12 | 38.244 | 0.0184 | 0.015 |
| 13 | 38.368 | 0.0083 | -0.012 |
| 14 | 38.333 | 0.0016 | -0.002 |
| 15 | 29.994 | 0.0017 | 0.385 |
| 16 | 28.154 | 0.0420 | 0.045 |
| 17 | 28.036 | 0.0544 | -0.067 |
| 18 | 26.690 | 0.0968 | -0.017 |
| 19 | 24.635 | 0.0976 | -0.019 |
| 20 | 22.619 | 0.2166 | 0.034 |
| 21 | 20.988 | 0.2308 | 0.070 |
| 22 | 20.146 | 0.1256 | 0.004 |
| 23 | 19.778 | 0.0587 | 0.021 |
| 24 | 19.864 | 0.0398 | -0.005 |
| 25 | 19.781 | 0.0337 | 0.006 |
| 26 | 19.730 | 0.0167 | -0.006 |
| 27 | 19.681 | 0.0075 | -0.004 |
| 28 | 19.650 | 0.0052 | 0.002 |
| 29 | 19.679 | 0.0010 | 0.001 |
| 30 | 7.830 | 0.0014 | 0.340 |
| 31 | 5.184 | 0.0509 | 0.095 |
| 32 | 5.527 | 0.0295 | 0.005 |
| 33 | 5.540 | 0.0153 | -0.017 |
| 34 | 5.419 | 0.0044 | -0.005 |
| 35 | 5.368 | 0.0023 | 0.003 |
| 36 | 1.163 | 0.0023 | 0.073 |
| 37 | 0.586 | 0.0354 | 0.065 |
| 38 | 0.997 | 0.0087 | 0.004 |
| 39 | 1.095 | 0.0055 | -0.007 |
| 40 | 1.063 | 0.0032 | -0.002 |
| 41 | 0.147 | 0.0033 | 0.009 |
| 42 | 0.097 | 0.0051 | 0.012 |
| 43 | 0.197 | 0.0019 | -0.001 |
| 44 | 0.038 | 0.0019 | 0.000 |
| 45 | 0.054 | 0.0030 | -0.001 |
| 46 | 0.001 | 0.0030 | -0.001 |
| 47 | 0.006 | 0.0020 | 0.001 |
| 48 | 0.000 | 0.0020 | 0.001 |

The volume went from 33.382 to 34.493 Å³ per atom. The total energy at rest is -11435.4968 eV per atom, which compares only with runs of the same build and settings and the same U. The space group is P1 and the point group 1. The primitive cell that it returned, averaged over that symmetry, has these vectors, as rows in Å. They fix the Cartesian axes x, y and z of every tensor below:

```
 7.8033  -0.0027  -0.3366
 0.0033   6.7489   0.0017
 2.0224   1.6962  13.0126
```

| Atom | Fractional coordinates in the primitive cell | Moment (μB) |
| --- | --- | --- |
| V1 | 0.75061 0.12472 1.00497 | -2.78 |
| V2 | 0.25322 0.87140 -0.00161 | 2.80 |
| V3 | 0.75809 0.62399 0.99886 | -2.80 |
| V4 | 0.25067 0.37970 0.00186 | 2.82 |
| Sr1 | 0.16026 0.78691 0.35056 | 0.03 |
| Sr2 | 0.41158 0.71265 0.64939 | 0.01 |
| Sr3 | 0.87071 0.21207 0.65319 | -0.01 |
| Sr4 | 0.57986 0.28684 0.34815 | -0.01 |
| Po1 | 0.07250 0.66351 0.84851 | 0.00 |
| Po2 | 0.43828 0.58979 0.14583 | -0.01 |
| Po3 | 0.93516 0.33478 0.15729 | 0.01 |
| Po4 | 0.57074 0.41089 0.85096 | 0.01 |
| Po5 | 0.93812 0.83591 0.14574 | 0.01 |
| Po6 | 0.57377 0.91492 0.84968 | 0.01 |
| Po7 | 0.06646 0.16234 0.86259 | -0.01 |
| Po8 | 0.43076 0.08724 0.14720 | -0.01 |
| Po9 | 0.88485 0.72921 0.58376 | 0.25 |
| Po10 | 0.60053 0.77285 0.40543 | 0.18 |
| Po11 | 0.12763 0.27344 0.40592 | 0.00 |
| Po12 | 0.32639 0.22675 0.59184 | 0.01 |

The spins are collinear and not all parallel, with 0.8 μB in the cell: opposed moments (2 V up, 2 V down), reached from a parallel start; the magnetic calculations found this polymorph's lowest order in another arrangement of its atoms, so it isn't used here.

The U is the same as in the magnetic calculations, where it is calculated by linear response. A U belongs to its program's projectors, so this one is our DFT code's alone.

The tensors are averaged over the crystal's symmetry without its spins, which this order may break slightly.

On the 5×5×3 k-mesh, r²SCAN+rVV10+U gives this structure no gap. The levels are filled as a metal's, with a Gaussian smearing of 0.05 eV, and the frequencies can depend on both that width and the mesh. The response to an electric field wasn't calculated, as that is done here only for gaps above 0.3 eV.

### Displaced cells and force constants

Each atom that symmetry doesn't relate to an earlier one was moved by 0.015 Å, in as many directions as its site's symmetry needs, and in both senses unless symmetry turns one into the other. That takes 120 cells, where there would be 120 without symmetry. Our DFT code returned these energies in eV (at zero smearing) and forces along x, y and z in eV/Å, with the shifts in Å:

```
at rest; energy -228709.936549
V1 0.00065 0.00028 0.00027
V2 -0.00048 -0.00016 0.00014
V3 0.00070 -0.00030 0.00025
V4 -0.00050 0.00024 0.00040
Sr1 0.00025 0.00093 0.00003
Sr2 -0.00006 -0.00026 -0.00073
Sr3 0.00020 -0.00036 0.00035
Sr4 -0.00020 0.00004 0.00016
Po1 0.00028 -0.00006 -0.00007
Po2 -0.00098 -0.00026 0.00021
Po3 0.00011 0.00013 -0.00054
Po4 0.00042 -0.00007 -0.00036
Po5 0.00000 -0.00015 0.00036
Po6 -0.00018 0.00005 -0.00044
Po7 -0.00055 0.00015 -0.00099
Po8 -0.00049 0.00041 0.00090
Po9 -0.00007 0.00086 0.00051
Po10 -0.00041 -0.00025 0.00036
Po11 0.00106 -0.00197 -0.00048
Po12 0.00026 0.00074 -0.00033

V1 moved by 0.01499 -0.00001 -0.00065; energy -228709.935821
V1 -0.09754 0.00334 0.01266
V2 0.00443 -0.00010 0.00023
V3 -0.00537 -0.00064 -0.00287
V4 0.00401 0.00030 0.00068
Sr1 0.00199 0.00195 -0.00028
Sr2 0.00138 -0.00028 -0.00017
Sr3 -0.00198 -0.00034 0.00039
Sr4 -0.00217 -0.00063 -0.00049
Po1 0.00062 -0.00006 0.00022
Po2 -0.00062 -0.00033 0.00018
Po3 0.00952 0.00746 0.00690
Po4 0.00911 -0.00635 0.00791
Po5 0.01138 -0.00965 0.01206
Po6 0.00778 0.00598 0.00750
Po7 0.02942 0.00015 -0.02591
Po8 0.02533 -0.00015 -0.01929
Po9 0.00047 0.00093 -0.00034
Po10 0.00038 -0.00032 0.00001
Po11 0.00236 -0.00221 0.00229
Po12 -0.00050 0.00093 -0.00166

V1 moved by -0.01499 0.00001 0.00065; energy -228709.935799
V1 0.09867 -0.00269 -0.01214
V2 -0.00539 -0.00022 0.00005
V3 0.00677 0.00003 0.00337
V4 -0.00501 0.00019 0.00011
Sr1 -0.00150 -0.00009 0.00032
Sr2 -0.00150 -0.00025 -0.00128
Sr3 0.00238 -0.00037 0.00031
Sr4 0.00177 0.00071 0.00081
Po1 -0.00007 -0.00007 -0.00034
Po2 -0.00130 -0.00019 0.00023
Po3 -0.00911 -0.00697 -0.00768
Po4 -0.00844 0.00646 -0.00892
Po5 -0.01116 0.00902 -0.01096
Po6 -0.00828 -0.00611 -0.00865
Po7 -0.02932 0.00017 0.02262
Po8 -0.02746 0.00094 0.02233
Po9 -0.00061 0.00081 0.00138
Po10 -0.00119 -0.00018 0.00070
Po11 -0.00025 -0.00173 -0.00329
Po12 0.00102 0.00056 0.00104

V1 moved by 0.00001 0.01500 0.00000; energy -228709.936154
V1 0.00371 -0.05309 0.00377
V2 -0.00046 -0.00050 0.00049
V3 0.00132 0.01937 0.00082
V4 -0.00063 0.00006 0.00067
Sr1 0.00004 0.00093 -0.00023
Sr2 -0.00002 0.00115 -0.00063
Sr3 0.00018 -0.00110 0.00062
Sr4 -0.00068 0.00001 0.00010
Po1 0.00033 0.00034 -0.00034
Po2 -0.00091 0.00083 0.00026
Po3 0.00644 0.00673 0.00466
Po4 -0.00643 0.00600 -0.00722
Po5 -0.00947 0.00813 -0.00950
Po6 0.00593 0.00552 0.00545
Po7 -0.00021 0.00373 -0.00132
Po8 -0.00020 0.00325 0.00032
Po9 -0.00002 0.00068 0.00067
Po10 -0.00050 -0.00033 0.00045
Po11 0.00266 -0.00169 0.00206
Po12 -0.00108 -0.00003 -0.00108

V1 moved by -0.00001 -0.01500 0.00000; energy -228709.936143
V1 -0.00251 0.05366 -0.00333
V2 -0.00051 0.00018 -0.00021
V3 0.00011 -0.01992 -0.00034
V4 -0.00038 0.00042 0.00012
Sr1 0.00044 0.00091 0.00029
Sr2 -0.00009 -0.00168 -0.00082
Sr3 0.00021 0.00039 0.00008
Sr4 0.00030 0.00007 0.00022
Po1 0.00020 -0.00047 0.00021
Po2 -0.00101 -0.00134 0.00015
Po3 -0.00598 -0.00624 -0.00553
Po4 0.00702 -0.00593 0.00623
Po5 0.00983 -0.00871 0.01059
Po6 -0.00653 -0.00563 -0.00658
Po7 -0.00107 -0.00344 -0.00051
Po8 -0.00065 -0.00241 0.00138
Po9 -0.00012 0.00104 0.00035
Po10 -0.00032 -0.00017 0.00027
Po11 -0.00054 -0.00224 -0.00304
Po12 0.00160 0.00151 0.00045

V1 moved by 0.00228 0.00192 0.01470; energy -228709.935897
V1 -0.00567 -0.00253 -0.08823
V2 0.00036 -0.00004 -0.00640
V3 -0.00339 0.00169 -0.00996
V4 0.00062 -0.00003 -0.00638
Sr1 0.00105 0.00103 0.00251
Sr2 0.00007 -0.00010 0.00197
Sr3 -0.00091 -0.00046 0.00332
Sr4 -0.00097 0.00026 0.00238
Po1 -0.00078 -0.00007 0.00162
Po2 -0.00192 -0.00016 0.00221
Po3 0.01095 0.00940 0.01327
Po4 0.01016 -0.00650 0.01236
Po5 0.01370 -0.01063 0.01606
Po6 0.01068 0.00778 0.01372
Po7 -0.01777 0.00062 0.02049
Po8 -0.01726 0.00059 0.01969
Po9 0.00049 0.00084 0.00017
Po10 -0.00055 -0.00020 -0.00018
Po11 0.00226 -0.00228 0.00156
Po12 -0.00113 0.00081 -0.00020

V1 moved by -0.00228 -0.00192 -0.01470; energy -228709.935879
V1 0.00683 0.00316 0.08889
V2 -0.00133 -0.00029 0.00668
V3 0.00481 -0.00230 0.01045
V4 -0.00162 0.00052 0.00717
Sr1 -0.00056 0.00082 -0.00243
Sr2 -0.00017 -0.00043 -0.00344
Sr3 0.00131 -0.00025 -0.00267
Sr4 0.00058 -0.00018 -0.00203
Po1 0.00132 -0.00006 -0.00174
Po2 -0.00002 -0.00035 -0.00181
Po3 -0.01013 -0.00864 -0.01377
Po4 -0.00972 0.00673 -0.01343
Po5 -0.01327 0.00993 -0.01504
Po6 -0.01164 -0.00821 -0.01520
Po7 0.01733 -0.00028 -0.02288
Po8 0.01567 0.00020 -0.01750
Po9 -0.00062 0.00089 0.00085
Po10 -0.00027 -0.00030 0.00089
Po11 -0.00017 -0.00165 -0.00257
Po12 0.00167 0.00068 -0.00042

V2 moved by 0.01499 -0.00001 -0.00065; energy -228709.935827
V1 0.00557 0.00029 0.00065
V2 -0.09662 0.00366 -0.00409
V3 0.00534 -0.00022 0.00078
V4 -0.00652 0.00008 -0.00262
Sr1 -0.00148 0.00098 -0.00023
Sr2 -0.00192 -0.00093 -0.00141
Sr3 0.00228 0.00071 0.00016
Sr4 0.00121 0.00001 0.00044
Po1 0.01229 0.00821 0.00934
Po2 0.01081 -0.00886 0.01122
Po3 0.00058 0.00008 -0.00043
Po4 0.00095 -0.00019 -0.00046
Po5 0.02535 -0.00017 -0.02008
Po6 0.02069 -0.00062 -0.01695
Po7 0.01235 -0.01090 0.01178
Po8 0.00939 0.00822 0.01070
Po9 0.00001 0.00111 0.00227
Po10 -0.00196 -0.00022 0.00067
Po11 0.00118 -0.00201 -0.00159
Po12 0.00053 0.00078 -0.00014

V2 moved by -0.01499 0.00001 0.00065; energy -228709.935831
V1 -0.00428 0.00027 -0.00011
V2 0.09585 -0.00411 0.00431
V3 -0.00393 -0.00039 -0.00027
V4 0.00553 0.00043 0.00342
Sr1 0.00197 0.00088 0.00029
Sr2 0.00182 0.00040 -0.00007
Sr3 -0.00190 -0.00143 0.00056
Sr4 -0.00159 0.00007 -0.00015
Po1 -0.01194 -0.00863 -0.00981
Po2 -0.01256 0.00802 -0.01042
Po3 -0.00035 0.00018 -0.00069
Po4 -0.00014 0.00006 -0.00026
Po5 -0.02639 -0.00013 0.02199
Po6 -0.02012 0.00076 0.01507
Po7 -0.01368 0.01159 -0.01419
Po8 -0.01023 -0.00709 -0.00859
Po9 -0.00013 0.00062 -0.00124
Po10 0.00112 -0.00028 0.00006
Po11 0.00095 -0.00193 0.00061
Po12 -0.00002 0.00071 -0.00050

V2 moved by 0.00001 0.01500 0.00000; energy -228709.936096
V1 0.00072 -0.00007 0.00043
V2 0.00351 -0.06009 0.00319
V3 0.00063 -0.00058 0.00040
V4 -0.00012 0.01986 0.00067
Sr1 0.00043 0.00028 0.00015
Sr2 -0.00051 -0.00025 -0.00064
Sr3 0.00017 -0.00032 0.00028
Sr4 -0.00023 0.00134 0.00020
Po1 0.00866 0.00813 0.00856
Po2 -0.01022 0.00644 -0.00936
Po3 0.00010 0.00072 -0.00060
Po4 0.00060 0.00088 -0.00041
Po5 0.00025 0.00418 0.00015
Po6 0.00005 0.00330 -0.00093
Po7 -0.01303 0.00991 -0.01328
Po8 0.00830 0.00698 0.01017
Po9 0.00035 0.00082 0.00146
Po10 -0.00096 -0.00016 0.00034
Po11 0.00097 -0.00209 -0.00032
Po12 0.00035 0.00069 -0.00043

V2 moved by -0.00001 -0.01500 0.00000; energy -228709.936103
V1 0.00057 0.00062 0.00011
V2 -0.00439 0.05986 -0.00278
V3 0.00078 -0.00002 0.00011
V4 -0.00088 -0.01957 0.00015
Sr1 0.00007 0.00158 -0.00008
Sr2 0.00040 -0.00028 -0.00084
Sr3 0.00024 -0.00039 0.00042
Sr4 -0.00016 -0.00126 0.00012
Po1 -0.00839 -0.00851 -0.00899
Po2 0.00853 -0.00720 0.01007
Po3 0.00014 -0.00046 -0.00050
Po4 0.00020 -0.00102 -0.00029
Po5 -0.00011 -0.00447 0.00045
Po6 -0.00051 -0.00320 0.00014
Po7 0.01153 -0.00929 0.01091
Po8 -0.00901 -0.00590 -0.00806
Po9 -0.00047 0.00090 -0.00042
Po10 0.00012 -0.00034 0.00036
Po11 0.00116 -0.00185 -0.00064
Po12 0.00017 0.00079 -0.00022

V2 moved by 0.00228 0.00192 0.01470; energy -228709.935842
V1 0.00121 0.00059 -0.00625
V2 -0.02274 -0.00429 -0.09364
V3 0.00166 -0.00070 -0.00662
V4 -0.00451 0.00250 -0.00919
Sr1 0.00007 0.00083 0.00306
Sr2 -0.00041 -0.00002 0.00148
Sr3 0.00040 -0.00051 0.00300
Sr4 -0.00059 0.00022 0.00241
Po1 0.01349 0.01108 0.01753
Po2 0.01168 -0.00977 0.01527
Po3 -0.00102 0.00015 0.00078
Po4 -0.00032 0.00009 0.00149
Po5 -0.01561 0.00048 0.02196
Po6 -0.01214 0.00052 0.01529
Po7 0.01443 -0.01168 0.01471
Po8 0.01307 0.01121 0.01753
Po9 0.00107 0.00067 0.00159
Po10 -0.00144 -0.00016 0.00033
Po11 0.00154 -0.00194 -0.00030
Po12 0.00017 0.00072 -0.00044

V2 moved by -0.00228 -0.00192 -0.01470; energy -228709.935819
V1 0.00008 -0.00003 0.00679
V2 0.02197 0.00392 0.09383
V3 -0.00025 0.00009 0.00713
V4 0.00350 -0.00200 0.01000
Sr1 0.00043 0.00103 -0.00298
Sr2 0.00030 -0.00051 -0.00297
Sr3 -0.00002 -0.00020 -0.00231
Sr4 0.00018 -0.00015 -0.00210
Po1 -0.01364 -0.01184 -0.01835
Po2 -0.01319 0.00882 -0.01449
Po3 0.00125 0.00012 -0.00191
Po4 0.00112 -0.00024 -0.00220
Po5 0.01499 -0.00080 -0.02077
Po6 0.01230 -0.00037 -0.01656
Po7 -0.01598 0.01244 -0.01695
Po8 -0.01341 -0.00975 -0.01511
Po9 -0.00119 0.00106 -0.00055
Po10 0.00060 -0.00035 0.00039
Po11 0.00059 -0.00200 -0.00066
Po12 0.00035 0.00076 -0.00021

V3 moved by 0.01499 -0.00001 -0.00065; energy -228709.935914
V1 -0.00541 0.00085 -0.00259
V2 0.00416 -0.00025 0.00071
V3 -0.08571 -0.00426 0.00224
V4 0.00363 0.00010 0.00108
Sr1 0.00188 -0.00010 -0.00052
Sr2 0.00214 -0.00025 0.00016
Sr3 -0.00187 -0.00040 0.00064
Sr4 -0.00206 0.00075 -0.00046
Po1 0.02246 -0.00007 -0.01910
Po2 0.02041 0.00025 -0.01651
Po3 0.00815 -0.00580 0.00590
Po4 0.01062 0.00717 0.00816
Po5 0.01047 0.00872 0.01223
Po6 0.00918 -0.00668 0.00760
Po7 0.00001 0.00006 -0.00112
Po8 -0.00003 0.00055 0.00083
Po9 -0.00008 0.00083 -0.00032
Po10 0.00045 -0.00022 0.00019
Po11 0.00197 -0.00180 0.00151
Po12 -0.00036 0.00055 -0.00062

V3 moved by -0.01499 0.00001 0.00065; energy -228709.935886
V1 0.00670 -0.00030 0.00313
V2 -0.00512 -0.00008 -0.00042
V3 0.08729 0.00355 -0.00173
V4 -0.00463 0.00039 -0.00028
Sr1 -0.00138 0.00194 0.00055
Sr2 -0.00227 -0.00028 -0.00160
Sr3 0.00226 -0.00032 0.00005
Sr4 0.00166 -0.00066 0.00078
Po1 -0.02099 -0.00006 0.01787
Po2 -0.02334 -0.00073 0.01802
Po3 -0.00778 0.00588 -0.00672
Po4 -0.01001 -0.00758 -0.00920
Po5 -0.01029 -0.00872 -0.01113
Po6 -0.00974 0.00703 -0.00877
Po7 -0.00114 0.00025 -0.00084
Po8 -0.00095 0.00027 0.00095
Po9 -0.00006 0.00089 0.00136
Po10 -0.00126 -0.00028 0.00050
Po11 0.00014 -0.00215 -0.00250
Po12 0.00090 0.00094 -0.00002

V3 moved by 0.00001 0.01500 0.00000; energy -228709.936138
V1 0.00029 0.01990 -0.00019
V2 -0.00041 -0.00045 -0.00023
V3 -0.00344 -0.05442 -0.00413
V4 -0.00051 -0.00006 0.00009
Sr1 0.00047 0.00114 0.00029
Sr2 -0.00012 -0.00172 -0.00081
Sr3 0.00022 0.00044 0.00009
Sr4 0.00030 0.00004 0.00022
Po1 0.00016 0.00189 0.00022
Po2 -0.00109 0.00292 0.00062
Po3 -0.00492 0.00591 -0.00467
Po4 0.00790 0.00686 0.00672
Po5 0.00904 0.00812 0.01049
Po6 -0.00724 0.00669 -0.00685
Po7 -0.00070 0.00144 -0.00070
Po8 -0.00055 0.00110 0.00086
Po9 -0.00010 0.00119 0.00035
Po10 -0.00033 -0.00033 0.00021
Po11 -0.00052 -0.00237 -0.00293
Po12 0.00156 0.00171 0.00038

V3 moved by -0.00001 -0.01500 0.00000; energy -228709.936147
V1 0.00099 -0.01940 0.00075
V2 -0.00055 0.00012 0.00052
V3 0.00488 0.05380 0.00459
V4 -0.00049 0.00055 0.00071
Sr1 0.00002 0.00073 -0.00023
Sr2 0.00002 0.00119 -0.00065
Sr3 0.00016 -0.00116 0.00060
Sr4 -0.00068 0.00004 0.00010
Po1 0.00027 -0.00201 -0.00027
Po2 -0.00075 -0.00343 -0.00029
Po3 0.00533 -0.00585 0.00380
Po4 -0.00734 -0.00723 -0.00770
Po5 -0.00873 -0.00815 -0.00941
Po6 0.00662 -0.00635 0.00570
Po7 -0.00043 -0.00114 -0.00126
Po8 -0.00041 -0.00027 0.00092
Po9 -0.00004 0.00054 0.00067
Po10 -0.00048 -0.00017 0.00051
Po11 0.00263 -0.00158 0.00196
Po12 -0.00102 -0.00022 -0.00102

V3 moved by 0.00228 0.00192 0.01470; energy -228709.935916
V1 -0.00383 0.00345 -0.01004
V2 0.00045 -0.00007 -0.00679
V3 -0.01468 -0.01217 -0.08285
V4 0.00065 0.00004 -0.00665
Sr1 0.00115 0.00086 0.00272
Sr2 0.00081 -0.00041 0.00303
Sr3 -0.00064 -0.00026 0.00313
Sr4 -0.00093 -0.00015 0.00251
Po1 -0.01356 0.00012 0.01694
Po2 -0.01511 0.00027 0.01756
Po3 0.00768 -0.00591 0.01031
Po4 0.01269 0.00884 0.01445
Po5 0.01580 0.01182 0.01912
Po6 0.00965 -0.00694 0.01238
Po7 -0.00073 0.00025 0.00101
Po8 -0.00130 0.00054 0.00273
Po9 0.00045 0.00091 0.00007
Po10 -0.00051 -0.00028 -0.00025
Po11 0.00207 -0.00159 0.00129
Po12 -0.00009 0.00070 -0.00068

V3 moved by -0.00228 -0.00192 -0.01470; energy -228709.935903
V1 0.00511 -0.00289 0.01057
V2 -0.00141 -0.00026 0.00707
V3 0.01600 0.01141 0.08328
V4 -0.00164 0.00045 0.00745
Sr1 -0.00066 0.00100 -0.00264
Sr2 -0.00093 -0.00012 -0.00451
Sr3 0.00102 -0.00045 -0.00247
Sr4 0.00054 0.00024 -0.00216
Po1 0.01472 -0.00024 -0.01753
Po2 0.01262 -0.00076 -0.01674
Po3 -0.00711 0.00587 -0.01102
Po4 -0.01248 -0.00952 -0.01574
Po5 -0.01507 -0.01148 -0.01774
Po6 -0.01038 0.00738 -0.01357
Po7 -0.00041 0.00006 -0.00297
Po8 0.00031 0.00029 -0.00096
Po9 -0.00057 0.00082 0.00095
Po10 -0.00032 -0.00022 0.00096
Po11 0.00002 -0.00236 -0.00227
Po12 0.00065 0.00079 0.00003

V4 moved by 0.01499 -0.00001 -0.00065; energy -228709.935880
V1 0.00517 0.00014 0.00102
V2 -0.00650 0.00020 -0.00263
V3 0.00484 -0.00030 0.00108
V4 -0.08847 -0.00431 -0.01390
Sr1 -0.00120 0.00088 0.00032
Sr2 -0.00183 0.00042 -0.00147
Sr3 0.00229 -0.00142 -0.00018
Sr4 0.00216 0.00001 0.00092
Po1 0.01137 -0.00736 0.00861
Po2 0.01234 0.00943 0.01167
Po3 0.01729 0.00014 -0.01420
Po4 0.01964 0.00056 -0.01535
Po5 0.00066 -0.00024 0.00008
Po6 0.00036 0.00021 -0.00057
Po7 0.01197 0.01088 0.01223
Po8 0.01086 -0.00830 0.01108
Po9 -0.00033 0.00056 0.00202
Po10 -0.00136 -0.00025 0.00090
Po11 -0.00001 -0.00194 -0.00165
Po12 0.00075 0.00070 0.00005

V4 moved by -0.01499 0.00001 0.00065; energy -228709.935910
V1 -0.00389 0.00042 -0.00049
V2 0.00554 -0.00053 0.00291
V3 -0.00343 -0.00030 -0.00059
V4 0.08728 0.00494 0.01476
Sr1 0.00170 0.00098 -0.00024
Sr2 0.00172 -0.00096 0.00000
Sr3 -0.00191 0.00072 0.00090
Sr4 -0.00254 0.00007 -0.00063
Po1 -0.01101 0.00749 -0.00907
Po2 -0.01405 -0.00960 -0.01087
Po3 -0.01785 0.00011 0.01402
Po4 -0.01794 -0.00074 0.01366
Po5 -0.00063 -0.00006 0.00065
Po6 -0.00074 -0.00011 -0.00027
Po7 -0.01328 -0.01095 -0.01462
Po8 -0.01165 0.00884 -0.00894
Po9 0.00022 0.00117 -0.00099
Po10 0.00052 -0.00025 -0.00019
Po11 0.00215 -0.00200 0.00069
Po12 -0.00023 0.00079 -0.00069

V4 moved by 0.00001 0.01500 0.00000; energy -228709.936096
V1 0.00070 0.00010 0.00000
V2 -0.00066 0.01966 -0.00012
V3 0.00056 -0.00060 0.00010
V4 -0.00536 -0.06098 -0.00334
Sr1 0.00011 0.00162 -0.00001
Sr2 0.00042 -0.00028 -0.00087
Sr3 0.00023 -0.00018 0.00039
Sr4 -0.00019 -0.00142 0.00014
Po1 -0.00749 0.00780 -0.00811
Po2 0.00922 0.00887 0.01011
Po3 0.00012 0.00214 -0.00048
Po4 0.00009 0.00330 0.00018
Po5 0.00007 0.00100 0.00042
Po6 -0.00038 0.00085 -0.00033
Po7 0.01104 0.00950 0.01077
Po8 -0.00949 0.00898 -0.00797
Po9 -0.00038 0.00060 -0.00034
Po10 0.00008 0.00006 0.00033
Po11 0.00117 -0.00172 -0.00063
Po12 0.00017 0.00069 -0.00023

V4 moved by -0.00001 -0.01500 0.00000; energy -228709.936085
V1 0.00060 0.00046 0.00053
V2 -0.00030 -0.01978 0.00039
V3 0.00085 0.00000 0.00040
V4 0.00436 0.06136 0.00415
Sr1 0.00040 0.00024 0.00009
Sr2 -0.00053 -0.00025 -0.00061
Sr3 0.00017 -0.00054 0.00030
Sr4 -0.00021 0.00151 0.00018
Po1 0.00782 -0.00769 0.00770
Po2 -0.01086 -0.00914 -0.00938
Po3 0.00019 -0.00187 -0.00069
Po4 0.00064 -0.00345 -0.00080
Po5 -0.00003 -0.00131 0.00030
Po6 -0.00001 -0.00075 -0.00053
Po7 -0.01252 -0.00949 -0.01314
Po8 0.00881 -0.00843 0.01011
Po9 0.00026 0.00113 0.00138
Po10 -0.00092 -0.00056 0.00037
Po11 0.00096 -0.00223 -0.00033
Po12 0.00035 0.00080 -0.00042

V4 moved by 0.00228 0.00192 0.01470; energy -228709.935838
V1 0.00132 0.00050 -0.00650
V2 -0.00479 0.00266 -0.00948
V3 0.00168 -0.00065 -0.00676
V4 -0.03241 -0.01189 -0.08923
Sr1 0.00021 0.00102 0.00242
Sr2 -0.00034 -0.00050 0.00166
Sr3 0.00038 -0.00020 0.00319
Sr4 0.00006 -0.00011 0.00361
Po1 0.01018 -0.00799 0.01418
Po2 0.01535 0.01183 0.01885
Po3 -0.01086 0.00031 0.01361
Po4 -0.01069 0.00031 0.01492
Po5 0.00004 0.00002 0.00238
Po6 -0.00091 0.00012 0.00143
Po7 0.01730 0.01370 0.01805
Po8 0.01150 -0.00876 0.01595
Po9 0.00079 0.00105 0.00139
Po10 -0.00051 -0.00025 0.00092
Po11 0.00145 -0.00195 -0.00020
Po12 0.00027 0.00077 -0.00037

V4 moved by -0.00228 -0.00192 -0.01470; energy -228709.935846
V1 -0.00003 0.00005 0.00704
V2 0.00383 -0.00300 0.00977
V3 -0.00027 0.00004 0.00726
V4 0.03145 0.01250 0.09005
Sr1 0.00030 0.00083 -0.00232
Sr2 0.00023 -0.00003 -0.00317
Sr3 0.00001 -0.00052 -0.00251
Sr4 -0.00043 0.00019 -0.00327
Po1 -0.01003 0.00825 -0.01473
Po2 -0.01657 -0.01172 -0.01781
Po3 0.01056 -0.00006 -0.01426
Po4 0.01203 -0.00046 -0.01606
Po5 -0.00001 -0.00032 -0.00165
Po6 0.00053 -0.00002 -0.00227
Po7 -0.01919 -0.01408 -0.02065
Po8 -0.01210 0.00918 -0.01382
Po9 -0.00090 0.00069 -0.00036
Po10 -0.00033 -0.00025 -0.00020
Po11 0.00067 -0.00199 -0.00074
Po12 0.00026 0.00072 -0.00028

Sr1 moved by 0.01499 -0.00001 -0.00065; energy -228709.936355
V1 0.00242 0.00008 0.00073
V2 -0.00220 0.00001 0.00007
V3 0.00237 -0.00008 0.00077
V4 -0.00196 0.00010 0.00050
Sr1 -0.02397 0.00054 -0.00386
Sr2 0.00100 -0.00021 0.00116
Sr3 0.00029 -0.00037 0.00042
Sr4 0.00263 0.00006 0.00009
Po1 -0.00026 -0.00021 -0.00138
Po2 0.00068 -0.00187 -0.00246
Po3 -0.00095 0.00003 -0.00193
Po4 0.00022 -0.00002 0.00031
Po5 0.00843 -0.00012 0.01355
Po6 -0.00039 0.00001 -0.00045
Po7 -0.00055 0.00036 -0.00115
Po8 0.00142 0.00243 -0.00253
Po9 0.00381 0.00082 -0.00338
Po10 0.00492 -0.00027 0.00150
Po11 0.00155 -0.00200 -0.00156
Po12 0.00055 0.00071 -0.00041

Sr1 moved by -0.01499 0.00001 0.00065; energy -228709.936386
V1 -0.00113 0.00046 -0.00019
V2 0.00124 -0.00033 0.00022
V3 -0.00098 -0.00050 -0.00026
V4 0.00096 0.00038 0.00031
Sr1 0.02391 0.00131 0.00429
Sr2 -0.00110 -0.00032 -0.00258
Sr3 0.00010 -0.00034 0.00028
Sr4 -0.00300 0.00002 0.00020
Po1 0.00081 0.00009 0.00123
Po2 -0.00259 0.00130 0.00277
Po3 0.00119 0.00023 0.00087
Po4 0.00060 -0.00011 -0.00102
Po5 -0.00867 -0.00018 -0.01328
Po6 0.00002 0.00008 -0.00044
Po7 -0.00054 -0.00005 -0.00083
Po8 -0.00236 -0.00154 0.00421
Po9 -0.00398 0.00090 0.00462
Po10 -0.00507 -0.00024 -0.00068
Po11 0.00063 -0.00194 0.00053
Po12 -0.00001 0.00078 -0.00026

Sr1 moved by 0.00001 0.01500 0.00000; energy -228709.936238
V1 0.00166 0.00028 0.00021
V2 -0.00044 -0.00081 0.00012
V3 -0.00032 -0.00008 0.00031
V4 -0.00055 0.00094 0.00041
Sr1 -0.00021 -0.04224 0.00036
Sr2 -0.00006 -0.00009 -0.00073
Sr3 0.00018 -0.00093 0.00037
Sr4 -0.00014 0.00284 0.00016
Po1 0.00028 -0.00005 -0.00013
Po2 -0.00183 0.00100 0.00196
Po3 0.00005 0.00024 -0.00044
Po4 0.00044 -0.00011 -0.00060
Po5 0.00007 -0.00244 0.00061
Po6 -0.00012 0.00020 -0.00022
Po7 -0.00063 0.00014 -0.00095
Po8 0.00089 0.00201 -0.00166
Po9 -0.00010 0.00147 0.00055
Po10 -0.00045 0.00097 0.00036
Po11 0.00108 0.03858 -0.00034
Po12 0.00022 -0.00191 -0.00036

Sr1 moved by -0.00001 -0.01500 0.00000; energy -228709.936212
V1 -0.00038 0.00026 0.00032
V2 -0.00053 0.00049 0.00017
V3 0.00172 -0.00050 0.00019
V4 -0.00044 -0.00045 0.00038
Sr1 0.00058 0.04411 -0.00066
Sr2 -0.00005 -0.00044 -0.00077
Sr3 0.00021 0.00022 0.00035
Sr4 -0.00020 -0.00276 0.00012
Po1 0.00027 -0.00007 0.00000
Po2 -0.00006 -0.00156 -0.00160
Po3 0.00022 0.00002 -0.00061
Po4 0.00038 -0.00002 -0.00012
Po5 0.00000 0.00215 0.00019
Po6 -0.00025 -0.00011 -0.00066
Po7 -0.00047 0.00016 -0.00104
Po8 -0.00181 -0.00114 0.00338
Po9 -0.00004 0.00026 0.00042
Po10 -0.00041 -0.00147 0.00036
Po11 0.00097 -0.04255 -0.00016
Po12 0.00030 0.00340 -0.00028

Sr1 moved by 0.00228 0.00192 0.01470; energy -228709.936251
V1 0.00086 -0.00002 0.00287
V2 -0.00086 -0.00011 0.00316
V3 0.00041 0.00002 0.00305
V4 -0.00035 0.00027 0.00273
Sr1 -0.00880 -0.00419 -0.03902
Sr2 0.00177 -0.00023 0.00620
Sr3 0.00022 -0.00041 0.00276
Sr4 0.00013 0.00039 -0.00438
Po1 0.00078 -0.00026 -0.00147
Po2 -0.00310 0.00145 0.00285
Po3 -0.00001 -0.00007 -0.00109
Po4 0.00011 -0.00009 -0.00267
Po5 0.01571 -0.00014 0.01564
Po6 -0.00049 0.00006 -0.00266
Po7 -0.00091 0.00035 -0.00207
Po8 -0.00302 -0.00155 0.00408
Po9 -0.00112 0.00096 0.01046
Po10 -0.00152 -0.00005 -0.00019
Po11 -0.00102 0.00321 -0.00154
Po12 0.00121 0.00041 0.00129

Sr1 moved by -0.00228 -0.00192 -0.01470; energy -228709.936236
V1 0.00042 0.00055 -0.00236
V2 -0.00008 -0.00021 -0.00291
V3 0.00098 -0.00060 -0.00258
V4 -0.00064 0.00022 -0.00196
Sr1 0.00999 0.00593 0.03973
Sr2 -0.00180 -0.00030 -0.00761
Sr3 0.00017 -0.00030 -0.00209
Sr4 -0.00054 -0.00031 0.00473
Po1 -0.00021 0.00013 0.00136
Po2 0.00130 -0.00209 -0.00260
Po3 0.00026 0.00034 0.00003
Po4 0.00071 -0.00004 0.00196
Po5 -0.01646 -0.00013 -0.01559
Po6 0.00012 0.00003 0.00179
Po7 -0.00018 -0.00004 0.00010
Po8 0.00214 0.00248 -0.00243
Po9 0.00071 0.00077 -0.00898
Po10 0.00070 -0.00045 0.00089
Po11 0.00312 -0.00703 0.00047
Po12 -0.00070 0.00107 -0.00196

Sr2 moved by 0.01499 -0.00001 -0.00065; energy -228709.936388
V1 0.00205 0.00031 0.00005
V2 -0.00232 -0.00062 0.00003
V3 0.00290 -0.00037 0.00063
V4 -0.00225 0.00072 0.00022
Sr1 0.00128 0.00092 0.00138
Sr2 -0.02096 -0.00016 0.00187
Sr3 0.00315 -0.00036 0.00045
Sr4 0.00001 0.00008 0.00032
Po1 0.00706 -0.00019 -0.00835
Po2 -0.00105 -0.00030 0.00001
Po3 -0.00016 0.00005 -0.00049
Po4 0.00300 -0.00391 0.00504
Po5 0.00035 0.00000 0.00042
Po6 0.00252 0.00395 0.00500
Po7 -0.00044 0.00015 -0.00082
Po8 -0.00052 0.00043 0.00034
Po9 0.00005 0.00084 0.00016
Po10 0.00150 -0.00025 -0.00832
Po11 0.00129 -0.00198 -0.00021
Po12 0.00256 0.00069 0.00228

Sr2 moved by -0.01499 0.00001 0.00065; energy -228709.936397
V1 -0.00077 0.00025 0.00048
V2 0.00136 0.00030 0.00027
V3 -0.00147 -0.00024 -0.00014
V4 0.00125 -0.00024 0.00059
Sr1 -0.00078 0.00094 -0.00134
Sr2 0.02050 -0.00037 -0.00372
Sr3 -0.00272 -0.00035 0.00025
Sr4 -0.00039 0.00000 0.00000
Po1 -0.00675 0.00006 0.00861
Po2 -0.00091 -0.00022 0.00042
Po3 0.00039 0.00021 -0.00061
Po4 -0.00213 0.00370 -0.00565
Po5 -0.00034 -0.00029 0.00031
Po6 -0.00285 -0.00377 -0.00576
Po7 -0.00065 0.00016 -0.00118
Po8 -0.00047 0.00040 0.00146
Po9 0.00024 0.00089 0.00077
Po10 -0.00235 -0.00025 0.00893
Po11 0.00083 -0.00196 -0.00074
Po12 -0.00200 0.00080 -0.00293

Sr2 moved by 0.00001 0.01500 0.00000; energy -228709.936274
V1 0.00062 0.00169 0.00025
V2 -0.00113 -0.00015 0.00049
V3 0.00072 -0.00175 0.00029
V4 0.00017 0.00023 0.00005
Sr1 0.00031 0.00110 0.00006
Sr2 0.00009 -0.03622 -0.00067
Sr3 0.00019 0.00163 0.00035
Sr4 -0.00014 -0.00013 0.00013
Po1 0.00029 -0.00107 -0.00012
Po2 -0.00110 -0.00010 0.00021
Po3 0.00024 0.00018 -0.00025
Po4 -0.00280 0.00323 -0.00495
Po5 -0.00010 -0.00009 0.00013
Po6 0.00312 0.00340 0.00424
Po7 -0.00055 0.00085 -0.00104
Po8 -0.00053 0.00028 0.00093
Po9 -0.00008 0.00261 0.00048
Po10 -0.00039 0.00030 0.00048
Po11 0.00101 -0.00419 -0.00056
Po12 0.00006 0.02820 -0.00051

Sr2 moved by -0.00001 -0.01500 0.00000; energy -228709.936284
V1 0.00065 -0.00114 0.00027
V2 0.00016 -0.00018 -0.00021
V3 0.00069 0.00115 0.00020
V4 -0.00117 0.00026 0.00074
Sr1 0.00019 0.00076 0.00003
Sr2 -0.00009 0.03567 -0.00080
Sr3 0.00022 -0.00234 0.00037
Sr4 -0.00024 0.00021 0.00015
Po1 0.00031 0.00095 -0.00007
Po2 -0.00085 -0.00042 0.00021
Po3 0.00001 0.00008 -0.00081
Po4 0.00373 -0.00342 0.00436
Po5 0.00012 -0.00020 0.00061
Po6 -0.00337 -0.00325 -0.00495
Po7 -0.00055 -0.00054 -0.00095
Po8 -0.00046 0.00055 0.00088
Po9 -0.00010 -0.00088 0.00055
Po10 -0.00044 -0.00080 0.00036
Po11 0.00109 0.00025 -0.00046
Po12 0.00011 -0.02670 -0.00048

Sr2 moved by 0.00228 0.00192 0.01470; energy -228709.936089
V1 0.00150 0.00055 0.00285
V2 -0.00141 -0.00013 0.00250
V3 0.00208 -0.00058 0.00398
V4 -0.00130 0.00018 0.00289
Sr1 0.00252 0.00097 0.00684
Sr2 -0.00319 -0.00475 -0.05619
Sr3 0.00161 -0.00011 -0.00429
Sr4 0.00016 -0.00002 0.00316
Po1 -0.00645 -0.00001 0.00715
Po2 -0.00090 0.00006 -0.00133
Po3 -0.00031 0.00033 -0.00277
Po4 0.00656 -0.00625 0.00726
Po5 -0.00082 -0.00028 -0.00126
Po6 0.00679 0.00700 0.00829
Po7 -0.00085 0.00013 -0.00159
Po8 -0.00049 0.00010 -0.00055
Po9 -0.00551 0.00107 -0.00023
Po10 -0.00319 -0.00017 0.02100
Po11 0.00256 -0.00226 0.00132
Po12 0.00066 0.00415 0.00098

Sr2 moved by -0.00228 -0.00192 -0.01470; energy -228709.936178
V1 -0.00024 0.00000 -0.00231
V2 0.00044 -0.00020 -0.00218
V3 -0.00064 -0.00003 -0.00344
V4 0.00030 0.00030 -0.00206
Sr1 -0.00208 0.00089 -0.00682
Sr2 0.00241 0.00423 0.05479
Sr3 -0.00121 -0.00061 0.00494
Sr4 -0.00055 0.00009 -0.00284
Po1 0.00670 -0.00013 -0.00705
Po2 -0.00106 -0.00057 0.00173
Po3 0.00054 -0.00007 0.00168
Po4 -0.00546 0.00586 -0.00766
Po5 0.00084 -0.00001 0.00197
Po6 -0.00677 -0.00657 -0.00872
Po7 -0.00024 0.00019 -0.00040
Po8 -0.00051 0.00072 0.00234
Po9 0.00541 0.00066 0.00129
Po10 0.00270 -0.00031 -0.02138
Po11 -0.00044 -0.00169 -0.00228
Po12 -0.00013 -0.00276 -0.00161

Sr3 moved by 0.01499 -0.00001 -0.00065; energy -228709.936372
V1 -0.00158 0.00025 -0.00065
V2 0.00161 -0.00019 -0.00008
V3 -0.00141 -0.00026 -0.00040
V4 0.00162 0.00027 0.00012
Sr1 0.00033 0.00091 -0.00006
Sr2 0.00293 -0.00028 0.00045
Sr3 -0.02532 -0.00059 -0.00448
Sr4 0.00073 0.00009 0.00058
Po1 -0.00062 -0.00006 -0.00135
Po2 -0.00113 -0.00025 0.00118
Po3 0.00000 0.00004 -0.00069
Po4 0.00214 -0.00134 -0.00129
Po5 -0.00001 0.00002 0.00028
Po6 0.00181 0.00157 -0.00184
Po7 0.00943 0.00014 0.01564
Po8 -0.00055 0.00041 0.00130
Po9 0.00139 0.00081 -0.00052
Po10 -0.00033 -0.00026 0.00088
Po11 0.00335 -0.00201 -0.00406
Po12 0.00562 0.00072 -0.00501

Sr3 moved by -0.01499 0.00001 0.00065; energy -228709.936353
V1 0.00285 0.00030 0.00118
V2 -0.00255 -0.00012 0.00036
V3 0.00281 -0.00034 0.00090
V4 -0.00260 0.00020 0.00066
Sr1 0.00016 0.00094 0.00012
Sr2 -0.00304 -0.00025 -0.00190
Sr3 0.02487 -0.00012 0.00477
Sr4 -0.00111 -0.00001 -0.00030
Po1 0.00116 -0.00006 0.00120
Po2 -0.00083 -0.00027 -0.00075
Po3 0.00024 0.00022 -0.00038
Po4 -0.00139 0.00126 0.00069
Po5 0.00001 -0.00031 0.00045
Po6 -0.00226 -0.00154 0.00110
Po7 -0.01031 0.00017 -0.01724
Po8 -0.00043 0.00042 0.00050
Po9 -0.00152 0.00092 0.00160
Po10 -0.00049 -0.00024 -0.00014
Po11 -0.00117 -0.00193 0.00297
Po12 -0.00440 0.00076 0.00423

Sr3 moved by 0.00001 0.01500 0.00000; energy -228709.936322
V1 0.00067 -0.00047 0.00025
V2 0.00059 -0.00011 -0.00019
V3 0.00066 0.00050 0.00025
V4 -0.00155 0.00041 0.00070
Sr1 0.00023 0.00035 0.00004
Sr2 -0.00007 0.00172 -0.00073
Sr3 0.00008 -0.02993 0.00074
Sr4 -0.00021 0.00013 0.00019
Po1 0.00020 0.00038 0.00000
Po2 -0.00092 -0.00038 0.00000
Po3 0.00011 0.00016 -0.00059
Po4 -0.00041 0.00096 0.00040
Po5 -0.00007 -0.00015 0.00036
Po6 0.00089 0.00121 -0.00151
Po7 -0.00049 -0.00226 -0.00078
Po8 -0.00042 0.00059 0.00108
Po9 -0.00007 0.02911 0.00020
Po10 -0.00045 -0.00109 0.00031
Po11 0.00104 -0.00190 -0.00041
Po12 0.00020 0.00077 -0.00032

Sr3 moved by -0.00001 -0.01500 0.00000; energy -228709.936333
V1 0.00064 0.00103 0.00028
V2 -0.00154 -0.00019 0.00047
V3 0.00074 -0.00110 0.00025
V4 0.00055 0.00005 0.00009
Sr1 0.00026 0.00150 0.00001
Sr2 -0.00006 -0.00225 -0.00072
Sr3 0.00058 0.02920 0.00036
Sr4 -0.00018 -0.00005 0.00016
Po1 0.00033 -0.00050 -0.00016
Po2 -0.00103 -0.00014 0.00043
Po3 0.00011 0.00010 -0.00051
Po4 0.00118 -0.00106 -0.00106
Po5 0.00007 -0.00014 0.00038
Po6 -0.00131 -0.00116 0.00071
Po7 -0.00067 0.00257 -0.00129
Po8 -0.00056 0.00025 0.00072
Po9 -0.00012 -0.02736 0.00034
Po10 -0.00037 0.00059 0.00039
Po11 0.00109 -0.00204 -0.00052
Po12 0.00029 0.00072 -0.00033

Sr3 moved by 0.00228 0.00192 0.01470; energy -228709.936210
V1 0.00046 0.00044 0.00310
V2 -0.00010 -0.00021 0.00277
V3 0.00078 -0.00044 0.00295
V4 -0.00071 0.00030 0.00334
Sr1 0.00043 0.00087 0.00244
Sr2 0.00030 -0.00001 -0.00520
Sr3 -0.01046 -0.00392 -0.04258
Sr4 0.00093 0.00009 0.00630
Po1 -0.00030 0.00009 -0.00157
Po2 -0.00109 0.00000 -0.00180
Po3 -0.00013 0.00025 -0.00296
Po4 -0.00168 0.00182 0.00190
Po5 -0.00051 -0.00019 -0.00102
Po6 -0.00240 -0.00183 0.00207
Po7 0.01887 -0.00013 0.02200
Po8 -0.00061 0.00013 -0.00103
Po9 -0.00214 0.00433 0.00234
Po10 0.00123 -0.00035 0.00137
Po11 0.00093 -0.00195 0.00783
Po12 -0.00380 0.00074 -0.00227

Sr3 moved by -0.00228 -0.00192 -0.01470; energy -228709.936233
V1 0.00080 0.00012 -0.00253
V2 -0.00085 -0.00008 -0.00246
V3 0.00061 -0.00016 -0.00242
V4 -0.00027 0.00016 -0.00251
Sr1 0.00007 0.00099 -0.00236
Sr2 -0.00040 -0.00051 0.00369
Sr3 0.01001 0.00331 0.04239
Sr4 -0.00139 -0.00001 -0.00602
Po1 0.00083 -0.00022 0.00139
Po2 -0.00087 -0.00052 0.00223
Po3 0.00035 0.00001 0.00186
Po4 0.00236 -0.00186 -0.00247
Po5 0.00051 -0.00011 0.00174
Po6 0.00192 0.00186 -0.00284
Po7 -0.01903 0.00042 -0.02303
Po8 -0.00037 0.00070 0.00282
Po9 0.00205 -0.00272 -0.00123
Po10 -0.00206 -0.00015 -0.00065
Po11 0.00143 -0.00199 -0.00923
Po12 0.00430 0.00075 0.00163

Sr4 moved by 0.01499 -0.00001 -0.00065; energy -228709.936314
V1 -0.00132 -0.00021 -0.00026
V2 0.00088 -0.00020 -0.00055
V3 -0.00115 0.00019 -0.00038
V4 0.00179 0.00025 0.00015
Sr1 0.00306 0.00096 0.00013
Sr2 0.00014 -0.00021 -0.00054
Sr3 0.00113 -0.00037 0.00112
Sr4 -0.03002 0.00012 0.00195
Po1 0.00014 -0.00017 0.00041
Po2 0.00159 -0.00401 0.00609
Po3 0.00693 0.00006 -0.00756
Po4 0.00040 -0.00008 -0.00028
Po5 0.00005 -0.00018 0.00097
Po6 -0.00014 0.00008 -0.00081
Po7 -0.00036 0.00030 -0.00077
Po8 0.00233 0.00422 0.00704
Po9 -0.00007 0.00086 0.00109
Po10 0.00143 -0.00029 0.00143
Po11 0.01057 -0.00201 -0.00417
Po12 0.00260 0.00070 -0.00505

Sr4 moved by -0.01499 0.00001 0.00065; energy -228709.936330
V1 0.00261 0.00076 0.00078
V2 -0.00183 -0.00013 0.00084
V3 0.00256 -0.00079 0.00087
V4 -0.00282 0.00023 0.00067
Sr1 -0.00259 0.00090 -0.00007
Sr2 -0.00026 -0.00031 -0.00094
Sr3 -0.00074 -0.00034 -0.00041
Sr4 0.03044 -0.00004 -0.00136
Po1 0.00041 0.00005 -0.00055
Po2 -0.00357 0.00356 -0.00575
Po3 -0.00641 0.00020 0.00608
Po4 0.00043 -0.00005 -0.00044
Po5 -0.00006 -0.00011 -0.00022
Po6 -0.00023 0.00002 -0.00007
Po7 -0.00075 0.00000 -0.00120
Po8 -0.00335 -0.00346 -0.00534
Po9 -0.00007 0.00086 -0.00010
Po10 -0.00232 -0.00021 -0.00074
Po11 -0.00928 -0.00193 0.00340
Po12 -0.00217 0.00079 0.00452

Sr4 moved by 0.00001 0.01500 0.00000; energy -228709.936260
V1 0.00000 0.00025 0.00060
V2 -0.00050 0.00114 0.00018
V3 0.00139 -0.00030 -0.00005
V4 -0.00052 -0.00122 0.00046
Sr1 0.00025 0.00373 0.00001
Sr2 -0.00002 -0.00044 -0.00076
Sr3 0.00025 -0.00026 0.00036
Sr4 -0.00008 -0.03853 0.00040
Po1 0.00036 -0.00005 0.00018
Po2 -0.00483 0.00325 -0.00585
Po3 0.00011 -0.00086 -0.00060
Po4 0.00030 0.00008 -0.00037
Po5 0.00004 0.00056 0.00033
Po6 -0.00020 -0.00009 -0.00037
Po7 -0.00066 0.00012 -0.00128
Po8 0.00321 0.00362 0.00655
Po9 -0.00006 0.00004 0.00053
Po10 -0.00037 0.02987 0.00055
Po11 0.00109 -0.00181 -0.00054
Po12 0.00024 0.00091 -0.00031

Sr4 moved by -0.00001 -0.01500 0.00000; energy -228709.936259
V1 0.00130 0.00031 -0.00006
V2 -0.00044 -0.00146 0.00013
V3 0.00001 -0.00031 0.00056
V4 -0.00048 0.00170 0.00037
Sr1 0.00021 -0.00187 0.00003
Sr2 -0.00009 -0.00009 -0.00069
Sr3 0.00014 -0.00045 0.00030
Sr4 -0.00020 0.03864 -0.00016
Po1 0.00018 -0.00008 -0.00033
Po2 0.00277 -0.00371 0.00610
Po3 0.00008 0.00112 -0.00047
Po4 0.00052 -0.00021 -0.00034
Po5 -0.00003 -0.00086 0.00041
Po6 -0.00018 0.00019 -0.00050
Po7 -0.00046 0.00019 -0.00070
Po8 -0.00431 -0.00285 -0.00493
Po9 -0.00005 0.00169 0.00053
Po10 -0.00034 -0.03038 0.00060
Po11 0.00110 -0.00213 -0.00043
Po12 0.00027 0.00057 -0.00040

Sr4 moved by 0.00228 0.00192 0.01470; energy -228709.936226
V1 -0.00027 0.00014 0.00253
V2 0.00013 0.00004 0.00225
V3 0.00000 -0.00017 0.00253
V4 0.00074 0.00004 0.00367
Sr1 0.00043 0.00131 -0.00448
Sr2 0.00026 -0.00029 0.00227
Sr3 0.00108 -0.00034 0.00658
Sr4 -0.00477 -0.00460 -0.04428
Po1 0.00028 -0.00011 -0.00151
Po2 0.00565 -0.00730 0.00950
Po3 -0.00544 -0.00010 0.00633
Po4 0.00019 -0.00005 -0.00216
Po5 -0.00024 0.00008 -0.00011
Po6 -0.00042 0.00003 -0.00237
Po7 -0.00141 0.00023 -0.00224
Po8 0.00709 0.00795 0.01135
Po9 0.00179 0.00079 0.00141
Po10 -0.00057 0.00359 0.00203
Po11 -0.00387 -0.00199 -0.00253
Po12 -0.00064 0.00076 0.00922

Sr4 moved by -0.00228 -0.00192 -0.01470; energy -228709.936193
V1 0.00158 0.00041 -0.00202
V2 -0.00105 -0.00036 -0.00196
V3 0.00141 -0.00043 -0.00205
V4 -0.00178 0.00045 -0.00290
Sr1 0.00007 0.00055 0.00458
Sr2 -0.00038 -0.00023 -0.00374
Sr3 -0.00062 -0.00038 -0.00584
Sr4 0.00506 0.00465 0.04529
Po1 0.00028 -0.00001 0.00138
Po2 -0.00791 0.00709 -0.00946
Po3 0.00594 0.00038 -0.00762
Po4 0.00064 -0.00008 0.00146
Po5 0.00024 -0.00037 0.00085
Po6 0.00005 0.00007 0.00149
Po7 0.00030 0.00007 0.00028
Po8 -0.00852 -0.00751 -0.01009
Po9 -0.00192 0.00094 -0.00039
Po10 -0.00031 -0.00398 -0.00141
Po11 0.00601 -0.00196 0.00153
Po12 0.00090 0.00072 -0.00937

Po1 moved by 0.01499 -0.00001 -0.00065; energy -228709.935978
V1 0.00096 0.00036 -0.00094
V2 0.01171 0.00812 0.01039
V3 0.02197 -0.00039 -0.01775
V4 0.01075 -0.00720 0.00941
Sr1 -0.00019 0.00093 0.00066
Sr2 0.00698 -0.00028 -0.00902
Sr3 -0.00065 -0.00042 -0.00002
Sr4 -0.00035 0.00014 0.00024
Po1 -0.07690 -0.00090 0.00855
Po2 0.00033 -0.00083 0.00065
Po3 -0.00060 0.00079 -0.00169
Po4 0.00924 -0.00112 0.00000
Po5 -0.00084 -0.00083 -0.00047
Po6 0.00879 0.00089 -0.00005
Po7 0.00583 0.00055 0.00016
Po8 -0.00054 0.00061 0.00190
Po9 0.00090 0.00088 -0.00028
Po10 0.00105 -0.00017 -0.00041
Po11 0.00158 -0.00190 -0.00039
Po12 -0.00001 0.00076 -0.00094

Po1 moved by -0.01499 0.00001 0.00065; energy -228709.935953
V1 0.00037 0.00020 0.00149
V2 -0.01254 -0.00812 -0.00978
V3 -0.02145 -0.00022 0.01928
V4 -0.01163 0.00740 -0.00832
Sr1 0.00071 0.00092 -0.00060
Sr2 -0.00686 -0.00026 0.00716
Sr3 0.00106 -0.00029 0.00071
Sr4 -0.00005 -0.00005 0.00009
Po1 0.07786 0.00072 -0.00997
Po2 -0.00224 0.00032 -0.00020
Po3 0.00084 -0.00051 0.00055
Po4 -0.00845 0.00087 -0.00072
Po5 0.00090 0.00050 0.00119
Po6 -0.00916 -0.00069 -0.00079
Po7 -0.00700 -0.00022 -0.00214
Po8 -0.00045 0.00022 -0.00009
Po9 -0.00105 0.00085 0.00134
Po10 -0.00191 -0.00033 0.00109
Po11 0.00055 -0.00204 -0.00058
Po12 0.00052 0.00073 0.00030

Po1 moved by 0.00001 0.01500 0.00000; energy -228709.936026
V1 0.00063 0.00069 0.00023
V2 0.00850 0.00827 0.00955
V3 0.00077 0.00165 0.00013
V4 -0.00813 0.00789 -0.00753
Sr1 0.00010 0.00094 -0.00012
Sr2 -0.00020 -0.00128 -0.00052
Sr3 0.00019 0.00008 0.00042
Sr4 -0.00030 0.00006 0.00013
Po1 -0.00092 -0.06726 -0.00180
Po2 -0.00085 -0.00075 0.00024
Po3 0.00062 0.00047 -0.00146
Po4 0.00057 0.00203 -0.00066
Po5 -0.00013 0.00072 0.00175
Po6 -0.00057 0.00211 -0.00012
Po7 -0.00077 0.04579 -0.00124
Po8 -0.00052 -0.00027 0.00072
Po9 -0.00036 0.00037 0.00043
Po10 0.00002 -0.00035 0.00077
Po11 0.00098 -0.00202 -0.00059
Po12 0.00038 0.00085 -0.00035

Po1 moved by -0.00001 -0.01500 0.00000; energy -228709.936065
V1 0.00062 -0.00013 0.00035
V2 -0.00916 -0.00837 -0.00893
V3 0.00077 -0.00226 0.00028
V4 0.00741 -0.00761 0.00863
Sr1 0.00042 0.00092 0.00023
Sr2 0.00003 0.00075 -0.00093
Sr3 0.00018 -0.00080 0.00022
Sr4 -0.00009 0.00002 0.00021
Po1 0.00092 0.06720 0.00087
Po2 -0.00111 0.00023 0.00013
Po3 -0.00038 -0.00019 0.00032
Po4 0.00022 -0.00217 -0.00005
Po5 0.00017 -0.00104 -0.00104
Po6 0.00018 -0.00201 -0.00074
Po7 -0.00038 -0.04560 -0.00046
Po8 -0.00046 0.00111 0.00107
Po9 0.00031 0.00136 0.00064
Po10 -0.00094 -0.00015 -0.00010
Po11 0.00115 -0.00192 -0.00036
Po12 0.00015 0.00064 -0.00031

Po1 moved by 0.00228 0.00192 0.01470; energy -228709.936029
V1 0.00105 0.00008 0.00175
V2 0.01296 0.01113 0.01856
V3 -0.01370 0.00017 0.01773
V4 0.00977 -0.00793 0.01508
Sr1 -0.00117 0.00086 -0.00110
Sr2 -0.00688 -0.00041 0.00631
Sr3 -0.00124 -0.00023 -0.00101
Sr4 0.00018 0.00033 -0.00137
Po1 -0.00592 -0.01022 -0.06931
Po2 -0.00045 -0.00089 0.00253
Po3 -0.00006 -0.00044 0.00333
Po4 0.00101 0.00051 -0.00317
Po5 0.00001 0.00166 0.00520
Po6 0.00031 -0.00007 -0.00313
Po7 0.00095 0.00562 0.00617
Po8 0.00040 0.00059 0.00153
Po9 0.00100 0.00078 0.00067
Po10 0.00066 -0.00025 0.00127
Po11 0.00046 -0.00202 -0.00102
Po12 0.00065 0.00074 -0.00001

Po1 moved by -0.00228 -0.00192 -0.01470; energy -228709.936030
V1 0.00024 0.00049 -0.00118
V2 -0.01322 -0.01074 -0.01758
V3 0.01449 -0.00079 -0.01670
V4 -0.01030 0.00791 -0.01379
Sr1 0.00170 0.00099 0.00118
Sr2 0.00705 -0.00011 -0.00807
Sr3 0.00166 -0.00048 0.00167
Sr4 -0.00057 -0.00024 0.00172
Po1 0.00563 0.00980 0.06764
Po2 -0.00145 0.00038 -0.00210
Po3 0.00030 0.00069 -0.00441
Po4 -0.00024 -0.00063 0.00243
Po5 0.00003 -0.00192 -0.00436
Po6 -0.00069 0.00014 0.00228
Po7 -0.00208 -0.00524 -0.00819
Po8 -0.00139 0.00023 0.00023
Po9 -0.00111 0.00096 0.00042
Po10 -0.00156 -0.00025 -0.00060
Po11 0.00167 -0.00192 0.00006
Po12 -0.00014 0.00074 -0.00065

Po2 moved by 0.01499 -0.00001 -0.00065; energy -228709.935965
V1 0.00093 0.00032 -0.00085
V2 0.01116 -0.00895 0.01132
V3 0.02300 -0.00050 -0.01852
V4 0.01263 0.00967 0.01237
Sr1 0.00186 -0.00001 -0.00241
Sr2 -0.00011 -0.00038 -0.00056
Sr3 0.00000 -0.00030 0.00034
Sr4 0.00242 -0.00353 0.00676
Po1 0.00155 0.00006 0.00011
Po2 -0.07817 0.00291 -0.00614
Po3 0.00903 0.00027 -0.00067
Po4 -0.00005 -0.00052 -0.00152
Po5 0.00892 -0.00128 0.00152
Po6 -0.00068 0.00021 -0.00078
Po7 -0.00084 0.00018 -0.00065
Po8 0.00528 0.00056 0.00128
Po9 0.00019 0.00145 0.00023
Po10 0.00087 -0.00016 0.00160
Po11 0.00174 -0.00117 -0.00310
Po12 0.00024 0.00116 -0.00034

Po2 moved by -0.01499 0.00001 0.00065; energy -228709.935985
V1 0.00034 0.00024 0.00139
V2 -0.01227 0.00896 -0.01139
V3 -0.02066 -0.00011 0.01800
V4 -0.01380 -0.00952 -0.01194
Sr1 -0.00141 0.00193 0.00257
Sr2 -0.00001 -0.00015 -0.00090
Sr3 0.00039 -0.00042 0.00036
Sr4 -0.00280 0.00354 -0.00634
Po1 -0.00100 -0.00020 -0.00026
Po2 0.07568 -0.00337 0.00812
Po3 -0.00882 -0.00009 -0.00046
Po4 0.00082 0.00039 0.00081
Po5 -0.00889 0.00107 -0.00079
Po6 0.00030 -0.00012 -0.00006
Po7 -0.00032 0.00012 -0.00136
Po8 -0.00624 0.00023 0.00049
Po9 -0.00032 0.00029 0.00081
Po10 -0.00170 -0.00034 -0.00090
Po11 0.00043 -0.00277 0.00214
Po12 0.00027 0.00033 -0.00030

Po2 moved by 0.00001 0.01500 0.00000; energy -228709.935928
V1 0.00059 0.00136 0.00022
V2 -0.00944 0.00675 -0.00900
V3 0.00115 0.00285 0.00033
V4 0.00928 0.00915 0.00954
Sr1 -0.00128 0.00222 0.00195
Sr2 -0.00009 -0.00010 -0.00044
Sr3 0.00022 -0.00048 0.00062
Sr4 -0.00424 0.00351 -0.00691
Po1 -0.00031 -0.00056 -0.00053
Po2 0.00262 -0.07833 0.00473
Po3 -0.00093 0.00208 -0.00050
Po4 0.00016 0.00118 0.00133
Po5 0.00056 0.00180 -0.00001
Po6 0.00023 0.00122 -0.00200
Po7 -0.00059 -0.00044 -0.00110
Po8 -0.00113 0.04733 0.00021
Po9 -0.00050 0.00096 0.00050
Po10 0.00161 0.00015 0.00302
Po11 0.00172 -0.00138 -0.00164
Po12 0.00038 0.00073 -0.00033

Po2 moved by -0.00001 -0.01500 0.00000; energy -228709.936000
V1 0.00074 -0.00080 0.00028
V2 0.00820 -0.00688 0.00898
V3 0.00015 -0.00348 0.00026
V4 -0.01060 -0.00886 -0.00907
Sr1 0.00173 -0.00035 -0.00179
Sr2 -0.00003 -0.00043 -0.00104
Sr3 0.00017 -0.00024 0.00007
Sr4 0.00395 -0.00345 0.00740
Po1 0.00088 0.00043 0.00043
Po2 -0.00394 0.07772 -0.00399
Po3 0.00119 -0.00180 -0.00061
Po4 0.00063 -0.00131 -0.00204
Po5 -0.00050 -0.00211 0.00076
Po6 -0.00061 -0.00113 0.00115
Po7 -0.00055 0.00075 -0.00088
Po8 0.00014 -0.04633 0.00157
Po9 0.00040 0.00077 0.00055
Po10 -0.00249 -0.00067 -0.00235
Po11 0.00042 -0.00256 0.00068
Po12 0.00013 0.00076 -0.00032

Po2 moved by 0.00228 0.00192 0.01470; energy -228709.935927
V1 0.00077 0.00048 0.00209
V2 0.01125 -0.01001 0.01501
V3 -0.01183 0.00052 0.01699
V4 0.01421 0.01212 0.01848
Sr1 -0.00223 0.00274 0.00286
Sr2 -0.00034 -0.00026 -0.00217
Sr3 0.00104 -0.00058 -0.00176
Sr4 0.00606 -0.00608 0.00976
Po1 0.00092 -0.00006 0.00215
Po2 -0.02253 -0.00524 -0.08007
Po3 0.00121 -0.00011 -0.00344
Po4 -0.00033 0.00162 0.00452
Po5 0.00099 0.00016 -0.00228
Po6 -0.00076 -0.00133 0.00394
Po7 -0.00041 0.00026 -0.00121
Po8 0.00117 0.00754 0.00804
Po9 -0.00154 0.00117 0.00099
Po10 0.00323 -0.00014 0.00316
Po11 -0.00055 -0.00340 0.00301
Po12 -0.00033 0.00060 -0.00006

Po2 moved by -0.00228 -0.00192 -0.01470; energy -228709.935924
V1 0.00054 0.00008 -0.00155
V2 -0.01265 0.01019 -0.01508
V3 0.01381 -0.00113 -0.01692
V4 -0.01593 -0.01234 -0.01830
Sr1 0.00257 -0.00079 -0.00263
Sr2 0.00021 -0.00027 0.00070
Sr3 -0.00064 -0.00014 0.00243
Sr4 -0.00618 0.00587 -0.00908
Po1 -0.00037 -0.00008 -0.00228
Po2 0.02108 0.00511 0.08155
Po3 -0.00097 0.00041 0.00228
Po4 0.00111 -0.00182 -0.00538
Po5 -0.00092 -0.00050 0.00303
Po6 0.00039 0.00147 -0.00486
Po7 -0.00075 0.00005 -0.00079
Po8 -0.00216 -0.00663 -0.00621
Po9 0.00139 0.00058 0.00005
Po10 -0.00400 -0.00038 -0.00245
Po11 0.00266 -0.00057 -0.00390
Po12 0.00084 0.00089 -0.00059

Po3 moved by 0.01499 -0.00001 -0.00065; energy -228709.936042
V1 0.00992 0.00612 0.00805
V2 -0.00008 -0.00018 -0.00115
V3 0.00863 -0.00513 0.00660
V4 0.01744 0.00021 -0.01428
Sr1 -0.00076 0.00084 0.00009
Sr2 -0.00035 -0.00015 -0.00104
Sr3 0.00007 -0.00036 0.00023
Sr4 0.00632 0.00006 -0.00679
Po1 -0.00041 0.00047 -0.00037
Po2 0.00796 -0.00127 0.00018
Po3 -0.06742 -0.00074 0.00776
Po4 0.00165 -0.00031 0.00065
Po5 0.00667 0.00011 0.00158
Po6 0.00005 0.00005 0.00067
Po7 -0.00169 -0.00011 -0.00097
Po8 0.00864 0.00093 0.00083
Po9 0.00000 0.00092 0.00046
Po10 -0.00031 -0.00025 -0.00004
Po11 -0.00089 -0.00188 -0.00417
Po12 0.00456 0.00069 0.00171

Po3 moved by -0.01499 0.00001 0.00065; energy -228709.936041
V1 -0.00876 -0.00582 -0.00779
V2 -0.00091 -0.00015 0.00142
V3 -0.00731 0.00474 -0.00633
V4 -0.01768 0.00030 0.01421
Sr1 0.00125 0.00102 -0.00003
Sr2 0.00024 -0.00038 -0.00043
Sr3 0.00031 -0.00035 0.00048
Sr4 -0.00699 0.00003 0.00751
Po1 0.00096 -0.00062 0.00026
Po2 -0.00989 0.00087 0.00021
Po3 0.06730 0.00105 -0.00784
Po4 -0.00087 0.00017 -0.00140
Po5 -0.00660 -0.00044 -0.00083
Po6 -0.00041 0.00005 -0.00152
Po7 0.00055 0.00044 -0.00097
Po8 -0.00961 -0.00021 0.00095
Po9 -0.00014 0.00081 0.00056
Po10 -0.00051 -0.00025 0.00075
Po11 0.00307 -0.00206 0.00307
Po12 -0.00400 0.00080 -0.00228

Po3 moved by 0.00001 0.01500 0.00000; energy -228709.936050
V1 0.00807 0.00668 0.00732
V2 -0.00051 0.00043 0.00007
V3 -0.00549 0.00565 -0.00569
V4 -0.00053 0.00225 0.00036
Sr1 0.00015 0.00104 -0.00016
Sr2 -0.00012 -0.00021 -0.00053
Sr3 0.00011 -0.00033 0.00048
Sr4 -0.00024 -0.00095 0.00003
Po1 0.00088 0.00026 -0.00077
Po2 -0.00080 0.00168 -0.00033
Po3 -0.00067 -0.06599 -0.00145
Po4 0.00039 -0.00074 -0.00042
Po5 -0.00024 0.04745 0.00013
Po6 -0.00022 -0.00026 -0.00058
Po7 -0.00079 0.00097 0.00011
Po8 -0.00101 0.00243 0.00157
Po9 -0.00029 0.00084 0.00035
Po10 -0.00012 -0.00037 0.00029
Po11 0.00116 -0.00106 -0.00060
Po12 0.00029 0.00020 -0.00019

Po3 moved by -0.00001 -0.01500 0.00000; energy -228709.936057
V1 -0.00701 -0.00629 -0.00705
V2 -0.00042 -0.00075 0.00017
V3 0.00669 -0.00610 0.00595
V4 -0.00057 -0.00176 0.00051
Sr1 0.00036 0.00082 0.00025
Sr2 0.00001 -0.00032 -0.00095
Sr3 0.00028 -0.00038 0.00021
Sr4 -0.00010 0.00103 0.00024
Po1 -0.00035 -0.00040 0.00065
Po2 -0.00111 -0.00220 0.00074
Po3 0.00133 0.06608 0.00103
Po4 0.00042 0.00060 -0.00029
Po5 0.00028 -0.04759 0.00039
Po6 -0.00016 0.00036 -0.00028
Po7 -0.00034 -0.00066 -0.00207
Po8 0.00004 -0.00160 0.00022
Po9 0.00017 0.00089 0.00068
Po10 -0.00072 -0.00013 0.00042
Po11 0.00094 -0.00288 -0.00038
Po12 0.00026 0.00128 -0.00045

Po3 moved by 0.00228 0.00192 0.01470; energy -228709.936093
V1 0.01044 0.00672 0.01383
V2 -0.00022 -0.00015 0.00124
V3 0.00762 -0.00426 0.01051
V4 -0.01080 0.00061 0.01404
Sr1 -0.00132 0.00101 -0.00031
Sr2 -0.00015 0.00004 -0.00305
Sr3 -0.00010 -0.00040 -0.00206
Sr4 -0.00570 -0.00014 0.00722
Po1 -0.00069 -0.00081 0.00393
Po2 0.00021 -0.00013 -0.00270
Po3 -0.00483 -0.00951 -0.05792
Po4 0.00154 -0.00048 0.00279
Po5 0.00144 0.00532 0.00733
Po6 0.00079 0.00017 0.00060
Po7 -0.00133 0.00227 0.00466
Po8 0.00028 0.00051 -0.00178
Po9 -0.00097 0.00084 0.00009
Po10 0.00006 -0.00029 0.00061
Po11 -0.00141 -0.00182 -0.00191
Po12 0.00517 0.00053 0.00290

Po3 moved by -0.00228 -0.00192 -0.01470; energy -228709.936121
V1 -0.00976 -0.00678 -0.01392
V2 -0.00073 -0.00019 -0.00100
V3 -0.00659 0.00411 -0.01048
V4 0.01034 -0.00010 -0.01376
Sr1 0.00181 0.00084 0.00043
Sr2 0.00003 -0.00058 0.00154
Sr3 0.00049 -0.00031 0.00271
Sr4 0.00505 0.00022 -0.00663
Po1 0.00121 0.00070 -0.00410
Po2 -0.00210 -0.00042 0.00315
Po3 0.00563 0.01003 0.05808
Po4 -0.00076 0.00034 -0.00353
Po5 -0.00139 -0.00568 -0.00654
Po6 -0.00114 -0.00006 -0.00139
Po7 0.00019 -0.00201 -0.00673
Po8 -0.00124 0.00036 0.00361
Po9 0.00083 0.00089 0.00092
Po10 -0.00086 -0.00020 0.00011
Po11 0.00348 -0.00211 0.00089
Po12 -0.00446 0.00096 -0.00336

Po4 moved by 0.01499 -0.00001 -0.00065; energy -228709.936047
V1 0.00950 -0.00628 0.00944
V2 0.00002 0.00004 -0.00078
V3 0.01113 0.00713 0.01002
V4 0.01785 -0.00004 -0.01430
Sr1 0.00002 0.00097 -0.00015
Sr2 0.00252 -0.00329 0.00501
Sr3 0.00194 -0.00121 -0.00201
Sr4 -0.00022 -0.00006 0.00002
Po1 0.00908 0.00016 -0.00069
Po2 -0.00137 -0.00057 -0.00065
Po3 0.00137 0.00013 0.00026
Po4 -0.06734 0.00368 -0.00587
Po5 -0.00017 -0.00011 0.00074
Po6 0.00603 0.00030 0.00069
Po7 0.00867 -0.00136 -0.00044
Po8 -0.00093 0.00057 0.00058
Po9 0.00056 0.00168 -0.00164
Po10 -0.00052 -0.00013 0.00065
Po11 0.00134 -0.00123 -0.00120
Po12 0.00052 -0.00038 0.00032

Po4 moved by -0.01499 0.00001 0.00065; energy -228709.936035
V1 -0.00811 0.00659 -0.00861
V2 -0.00098 -0.00036 0.00107
V3 -0.00957 -0.00745 -0.00920
V4 -0.01967 0.00055 0.01600
Sr1 0.00047 0.00089 0.00020
Sr2 -0.00266 0.00284 -0.00659
Sr3 -0.00147 0.00044 0.00260
Sr4 -0.00017 0.00014 0.00029
Po1 -0.00852 -0.00021 0.00058
Po2 -0.00053 0.00005 0.00105
Po3 -0.00113 0.00015 -0.00138
Po4 0.06858 -0.00393 0.00379
Po5 0.00024 -0.00020 0.00003
Po6 -0.00641 -0.00014 -0.00150
Po7 -0.00980 0.00158 -0.00152
Po8 -0.00003 0.00026 0.00121
Po9 -0.00073 0.00004 0.00268
Po10 -0.00030 -0.00037 0.00005
Po11 0.00078 -0.00273 0.00023
Po12 0.00000 0.00189 -0.00095

Po4 moved by 0.00001 0.01500 0.00000; energy -228709.935971
V1 -0.00591 0.00615 -0.00608
V2 -0.00063 0.00078 0.00023
V3 0.00853 0.00684 0.00764
V4 0.00020 0.00364 0.00021
Sr1 0.00029 0.00088 0.00000
Sr2 -0.00416 0.00307 -0.00677
Sr3 -0.00100 0.00065 0.00224
Sr4 -0.00021 0.00019 0.00016
Po1 -0.00071 0.00203 0.00039
Po2 -0.00133 0.00098 0.00186
Po3 -0.00014 -0.00055 -0.00085
Po4 0.00412 -0.07641 0.00429
Po5 0.00003 -0.00063 0.00029
Po6 -0.00075 0.04914 -0.00150
Po7 -0.00031 0.00209 -0.00179
Po8 0.00001 0.00130 -0.00027
Po9 0.00037 0.00130 -0.00038
Po10 -0.00015 -0.00020 0.00023
Po11 0.00092 -0.00182 -0.00048
Po12 0.00082 0.00058 0.00060

Po4 moved by -0.00001 -0.01500 0.00000; energy -228709.935981
V1 0.00744 -0.00578 0.00687
V2 -0.00037 -0.00112 0.00010
V3 -0.00688 -0.00724 -0.00687
V4 -0.00111 -0.00311 0.00051
Sr1 0.00020 0.00097 0.00006
Sr2 0.00397 -0.00358 0.00517
Sr3 0.00143 -0.00137 -0.00161
Sr4 -0.00018 -0.00011 0.00016
Po1 0.00122 -0.00217 -0.00053
Po2 -0.00058 -0.00150 -0.00144
Po3 0.00037 0.00082 -0.00028
Po4 -0.00379 0.07648 -0.00532
Po5 0.00002 0.00032 0.00046
Po6 0.00035 -0.04929 0.00070
Po7 -0.00084 -0.00177 -0.00019
Po8 -0.00098 -0.00046 0.00205
Po9 -0.00050 0.00043 0.00142
Po10 -0.00070 -0.00030 0.00047
Po11 0.00120 -0.00213 -0.00049
Po12 -0.00027 0.00091 -0.00124

Po4 moved by 0.00228 0.00192 0.01470; energy -228709.936013
V1 0.01019 -0.00683 0.01349
V2 -0.00043 -0.00007 0.00187
V3 0.01271 0.00913 0.01578
V4 -0.01139 0.00113 0.01593
Sr1 0.00078 0.00069 -0.00237
Sr2 0.00527 -0.00477 0.00646
Sr3 -0.00052 0.00032 0.00241
Sr4 -0.00020 0.00003 -0.00166
Po1 0.00172 -0.00010 -0.00291
Po2 -0.00200 0.00156 0.00526
Po3 0.00142 -0.00001 0.00252
Po4 -0.01739 -0.00472 -0.07042
Po5 0.00026 -0.00003 0.00025
Po6 0.00214 0.00769 0.00722
Po7 0.00093 0.00016 -0.00397
Po8 -0.00134 -0.00101 0.00536
Po9 -0.00196 -0.00084 0.00390
Po10 -0.00097 -0.00021 0.00089
Po11 -0.00006 -0.00139 -0.00144
Po12 0.00085 -0.00074 0.00144

Po4 moved by -0.00228 -0.00192 -0.01470; energy -228709.936014
V1 -0.00850 0.00693 -0.01255
V2 -0.00056 -0.00025 -0.00158
V3 -0.01066 -0.00911 -0.01470
V4 0.00986 -0.00062 -0.01469
Sr1 -0.00029 0.00117 0.00246
Sr2 -0.00565 0.00448 -0.00826
Sr3 0.00103 -0.00110 -0.00186
Sr4 -0.00019 0.00005 0.00202
Po1 -0.00118 -0.00008 0.00279
Po2 0.00009 -0.00201 -0.00473
Po3 -0.00121 0.00029 -0.00368
Po4 0.01781 0.00413 0.06857
Po5 -0.00018 -0.00029 0.00052
Po6 -0.00250 -0.00759 -0.00807
Po7 -0.00210 0.00018 0.00197
Po8 0.00037 0.00180 -0.00348
Po9 0.00184 0.00260 -0.00292
Po10 0.00016 -0.00029 -0.00018
Po11 0.00218 -0.00257 0.00048
Po12 -0.00031 0.00228 -0.00211

Po5 moved by 0.01499 -0.00001 -0.00065; energy -228709.935921
V1 0.01187 -0.00877 0.01259
V2 0.02591 0.00002 -0.02102
V3 0.01106 0.00798 0.01226
V4 0.00014 0.00029 0.00023
Sr1 0.00896 0.00095 0.01464
Sr2 0.00025 -0.00036 -0.00154
Sr3 0.00017 -0.00043 -0.00010
Sr4 -0.00017 0.00007 -0.00006
Po1 -0.00057 -0.00027 -0.00011
Po2 0.00787 0.00025 -0.00015
Po3 0.00672 -0.00013 -0.00042
Po4 0.00017 -0.00006 -0.00011
Po5 -0.08376 0.00036 -0.01177
Po6 0.00096 0.00034 -0.00030
Po7 -0.00136 0.00006 -0.00127
Po8 0.00802 0.00043 0.00055
Po9 -0.00044 0.00083 0.00075
Po10 0.00250 -0.00029 -0.00359
Po11 0.00156 -0.00203 -0.00006
Po12 0.00014 0.00078 -0.00050

Po5 moved by -0.01499 0.00001 0.00065; energy -228709.935937
V1 -0.01074 0.00967 -0.01244
V2 -0.02588 -0.00034 0.02016
V3 -0.00976 -0.00889 -0.01212
V4 -0.00116 0.00021 0.00056
Sr1 -0.00823 0.00091 -0.01411
Sr2 -0.00036 -0.00017 0.00009
Sr3 0.00022 -0.00029 0.00080
Sr4 -0.00021 0.00001 0.00039
Po1 0.00111 0.00015 0.00001
Po2 -0.00981 -0.00084 0.00055
Po3 -0.00646 0.00041 -0.00074
Po4 0.00060 -0.00008 -0.00065
Po5 0.08282 -0.00070 0.01393
Po6 -0.00135 -0.00024 -0.00057
Po7 0.00022 0.00022 -0.00068
Po8 -0.00899 0.00048 0.00123
Po9 0.00030 0.00090 0.00030
Po10 -0.00328 -0.00021 0.00434
Po11 0.00056 -0.00191 -0.00091
Po12 0.00039 0.00071 -0.00015

Po5 moved by 0.00001 0.01500 0.00000; energy -228709.936000
V1 -0.00927 0.00882 -0.00996
V2 -0.00055 0.00416 0.00029
V3 0.00969 0.00771 0.00950
V4 -0.00057 0.00140 0.00041
Sr1 0.00025 -0.00137 0.00028
Sr2 0.00008 -0.00022 -0.00090
Sr3 0.00036 -0.00036 0.00028
Sr4 -0.00023 0.00076 0.00031
Po1 -0.00032 0.00082 0.00173
Po2 -0.00210 0.00171 0.00047
Po3 0.00041 0.04758 -0.00115
Po4 0.00044 -0.00053 -0.00019
Po5 0.00090 -0.07411 0.00193
Po6 -0.00021 -0.00089 -0.00040
Po7 -0.00060 0.00245 -0.00331
Po8 0.00106 0.00247 0.00060
Po9 0.00000 0.00087 0.00052
Po10 -0.00068 -0.00054 0.00047
Po11 0.00123 -0.00114 -0.00046
Po12 0.00014 0.00043 -0.00042

Po5 moved by -0.00001 -0.01500 0.00000; energy -228709.935987
V1 0.01025 -0.00802 0.01016
V2 -0.00053 -0.00447 0.00010
V3 -0.00859 -0.00856 -0.00933
V4 -0.00039 -0.00091 0.00034
Sr1 0.00015 0.00323 -0.00032
Sr2 -0.00019 -0.00032 -0.00057
Sr3 0.00003 -0.00035 0.00041
Sr4 -0.00017 -0.00068 0.00003
Po1 0.00085 -0.00094 -0.00187
Po2 0.00021 -0.00221 -0.00004
Po3 -0.00012 -0.04747 0.00010
Po4 0.00034 0.00040 -0.00055
Po5 -0.00014 0.07395 -0.00058
Po6 -0.00017 0.00100 -0.00044
Po7 -0.00053 -0.00215 0.00133
Po8 -0.00201 -0.00165 0.00121
Po9 -0.00011 0.00086 0.00052
Po10 -0.00016 0.00004 0.00022
Po11 0.00089 -0.00281 -0.00050
Po12 0.00039 0.00106 -0.00021

Po5 moved by 0.00228 0.00192 0.01470; energy -228709.935852
V1 0.01292 -0.00970 0.01582
V2 -0.01594 0.00028 0.02139
V3 0.01532 0.01146 0.01838
V4 -0.00058 0.00046 0.00242
Sr1 0.01577 0.00082 0.01615
Sr2 -0.00001 -0.00053 -0.00248
Sr3 0.00007 -0.00037 -0.00110
Sr4 0.00037 0.00010 -0.00041
Po1 -0.00055 0.00137 0.00483
Po2 0.00127 -0.00028 -0.00259
Po3 0.00262 0.00608 0.00618
Po4 0.00068 -0.00022 -0.00049
Po5 -0.02915 -0.00820 -0.08837
Po6 0.00024 0.00011 0.00155
Po7 -0.00091 -0.00217 0.00394
Po8 0.00181 0.00120 -0.00177
Po9 -0.00162 0.00092 0.00074
Po10 -0.00385 -0.00028 0.00617
Po11 0.00166 -0.00193 0.00009
Po12 -0.00011 0.00089 -0.00043

Po5 moved by -0.00228 -0.00192 -0.01470; energy -228709.935853
V1 -0.01205 0.01077 -0.01557
V2 0.01561 -0.00059 -0.02155
V3 -0.01461 -0.01280 -0.01851
V4 -0.00039 0.00004 -0.00163
Sr1 -0.01452 0.00101 -0.01539
Sr2 -0.00011 -0.00001 0.00099
Sr3 0.00032 -0.00034 0.00177
Sr4 -0.00076 -0.00001 0.00075
Po1 0.00109 -0.00155 -0.00506
Po2 -0.00316 -0.00018 0.00301
Po3 -0.00239 -0.00572 -0.00725
Po4 0.00007 0.00008 -0.00027
Po5 0.02902 0.00803 0.08983
Po6 -0.00062 -0.00001 -0.00239
Po7 -0.00021 0.00252 -0.00601
Po8 -0.00277 -0.00040 0.00355
Po9 0.00147 0.00081 0.00030
Po10 0.00293 -0.00023 -0.00532
Po11 0.00048 -0.00200 -0.00104
Po12 0.00062 0.00060 -0.00022

Po6 moved by 0.01499 -0.00001 -0.00065; energy -228709.936035
V1 0.00875 0.00637 0.00911
V2 0.01945 0.00012 -0.01574
V3 0.01026 -0.00711 0.00944
V4 0.00004 0.00006 -0.00048
Sr1 0.00004 0.00098 -0.00018
Sr2 0.00264 0.00272 0.00493
Sr3 0.00221 0.00083 -0.00247
Sr4 -0.00014 0.00003 0.00000
Po1 0.00923 -0.00051 -0.00076
Po2 -0.00146 0.00025 -0.00057
Po3 0.00032 0.00011 0.00036
Po4 0.00660 -0.00062 0.00078
Po5 0.00119 -0.00018 0.00055
Po6 -0.06836 -0.00382 -0.00326
Po7 0.00835 0.00183 -0.00057
Po8 -0.00092 0.00004 0.00066
Po9 0.00052 0.00007 -0.00157
Po10 -0.00047 -0.00037 0.00059
Po11 0.00129 -0.00270 -0.00110
Po12 0.00049 0.00190 0.00026

Po6 moved by -0.01499 0.00001 0.00065; energy -228709.936038
V1 -0.00737 -0.00556 -0.00830
V2 -0.02130 -0.00046 0.01698
V3 -0.00873 0.00623 -0.00864
V4 -0.00102 0.00043 0.00128
Sr1 0.00046 0.00087 0.00022
Sr2 -0.00277 -0.00334 -0.00651
Sr3 -0.00174 -0.00148 0.00306
Sr4 -0.00024 0.00005 0.00032
Po1 -0.00864 0.00028 0.00065
Po2 -0.00046 -0.00074 0.00095
Po3 -0.00012 0.00016 -0.00149
Po4 -0.00584 0.00042 -0.00151
Po5 -0.00112 -0.00013 0.00023
Po6 0.06862 0.00403 0.00108
Po7 -0.00945 -0.00142 -0.00138
Po8 -0.00006 0.00077 0.00112
Po9 -0.00070 0.00167 0.00261
Po10 -0.00036 -0.00012 0.00011
Po11 0.00083 -0.00123 0.00013
Po12 0.00003 -0.00043 -0.00089

Po6 moved by 0.00001 0.01500 0.00000; energy -228709.935989
V1 0.00709 0.00594 0.00685
V2 -0.00111 0.00307 0.00024
V3 -0.00634 0.00612 -0.00665
V4 -0.00035 0.00105 0.00036
Sr1 0.00021 0.00108 0.00004
Sr2 0.00402 0.00305 0.00505
Sr3 0.00169 0.00083 -0.00196
Sr4 -0.00016 -0.00010 0.00016
Po1 0.00103 0.00199 -0.00056
Po2 -0.00087 0.00092 -0.00138
Po3 0.00013 -0.00017 -0.00038
Po4 0.00068 0.04926 0.00102
Po5 0.00031 -0.00109 0.00050
Po6 -0.00460 -0.07535 -0.00544
Po7 -0.00064 0.00212 -0.00019
Po8 -0.00081 0.00125 0.00202
Po9 -0.00057 0.00141 0.00156
Po10 -0.00068 -0.00033 0.00050
Po11 0.00122 -0.00157 -0.00048
Po12 -0.00024 0.00052 -0.00123

Po6 moved by -0.00001 -0.01500 0.00000; energy -228709.935980
V1 -0.00558 -0.00520 -0.00606
V2 0.00025 -0.00344 -0.00003
V3 0.00797 -0.00693 0.00741
V4 -0.00068 -0.00055 0.00047
Sr1 0.00028 0.00077 0.00003
Sr2 -0.00421 -0.00360 -0.00665
Sr3 -0.00124 -0.00154 0.00258
Sr4 -0.00022 0.00018 0.00017
Po1 -0.00051 -0.00212 0.00043
Po2 -0.00105 -0.00143 0.00180
Po3 0.00011 0.00045 -0.00071
Po4 0.00007 -0.04915 -0.00165
Po5 -0.00028 0.00079 0.00022
Po6 0.00380 0.07528 0.00428
Po7 -0.00050 -0.00182 -0.00179
Po8 -0.00016 -0.00043 -0.00025
Po9 0.00043 0.00032 -0.00053
Po10 -0.00016 -0.00017 0.00021
Po11 0.00089 -0.00237 -0.00050
Po12 0.00079 0.00096 0.00060

Po6 moved by 0.00228 0.00192 0.01470; energy -228709.935993
V1 0.01149 0.00815 0.01520
V2 -0.01275 -0.00024 0.01633
V3 0.01006 -0.00691 0.01343
V4 -0.00047 0.00042 0.00212
Sr1 0.00010 0.00117 -0.00223
Sr2 0.00631 0.00498 0.00775
Sr3 -0.00060 -0.00109 0.00240
Sr4 -0.00064 0.00008 -0.00173
Po1 0.00197 0.00047 -0.00304
Po2 -0.00117 -0.00160 0.00459
Po3 0.00125 -0.00006 0.00043
Po4 0.00278 0.00504 0.00757
Po5 0.00047 -0.00028 0.00237
Po6 -0.01642 -0.01482 -0.07205
Po7 0.00094 0.00066 -0.00369
Po8 -0.00064 0.00191 0.00532
Po9 -0.00211 0.00272 0.00415
Po10 -0.00119 -0.00031 0.00086
Po11 0.00016 -0.00252 -0.00091
Po12 0.00045 0.00223 0.00114

Po6 moved by -0.00228 -0.00192 -0.01470; energy -228709.935992
V1 -0.00961 -0.00696 -0.01404
V2 0.01125 -0.00011 -0.01561
V3 -0.00825 0.00584 -0.01256
V4 -0.00055 0.00008 -0.00131
Sr1 0.00038 0.00068 0.00232
Sr2 -0.00680 -0.00585 -0.00968
Sr3 0.00108 0.00043 -0.00182
Sr4 0.00025 0.00000 0.00208
Po1 -0.00144 -0.00057 0.00291
Po2 -0.00073 0.00107 -0.00409
Po3 -0.00103 0.00033 -0.00160
Po4 -0.00199 -0.00520 -0.00837
Po5 -0.00041 -0.00004 -0.00160
Po6 0.01587 0.01516 0.07031
Po7 -0.00211 -0.00040 0.00168
Po8 -0.00033 -0.00104 -0.00342
Po9 0.00200 -0.00103 -0.00319
Po10 0.00038 -0.00019 -0.00017
Po11 0.00196 -0.00140 -0.00005
Po12 0.00009 -0.00079 -0.00178

Po7 moved by 0.01499 -0.00001 -0.00065; energy -228709.935888
V1 0.02945 0.00072 -0.02256
V2 0.01267 -0.01212 0.01468
V3 0.00129 -0.00046 -0.00007
V4 0.01226 0.01168 0.01490
Sr1 0.00024 0.00085 -0.00029
Sr2 0.00002 -0.00028 -0.00103
Sr3 0.00998 -0.00028 0.01688
Sr4 -0.00005 -0.00005 -0.00068
Po1 0.00664 -0.00028 0.00021
Po2 -0.00122 -0.00026 0.00046
Po3 -0.00106 -0.00014 -0.00140
Po4 0.00963 0.00027 -0.00015
Po5 -0.00078 -0.00007 -0.00011
Po6 0.00873 -0.00011 -0.00010
Po7 -0.08823 0.00041 -0.01817
Po8 0.00096 0.00093 0.00056
Po9 0.00018 0.00080 0.00063
Po10 -0.00056 -0.00032 0.00056
Po11 0.00096 -0.00201 -0.00208
Po12 -0.00110 0.00074 -0.00224

Po7 moved by -0.01499 0.00001 0.00065; energy -228709.935898
V1 -0.02935 -0.00017 0.02439
V2 -0.01346 0.01140 -0.01397
V3 0.00015 -0.00015 0.00057
V4 -0.01310 -0.01080 -0.01369
Sr1 0.00026 0.00101 0.00035
Sr2 -0.00015 -0.00026 -0.00044
Sr3 -0.00980 -0.00043 -0.01669
Sr4 -0.00035 0.00013 0.00098
Po1 -0.00612 0.00012 -0.00032
Po2 -0.00069 -0.00025 -0.00002
Po3 0.00127 0.00040 0.00022
Po4 -0.00882 -0.00033 -0.00055
Po5 0.00082 -0.00021 0.00081
Po6 -0.00908 0.00013 -0.00071
Po7 0.08823 -0.00007 0.01445
Po8 -0.00191 -0.00009 0.00127
Po9 -0.00032 0.00093 0.00041
Po10 -0.00028 -0.00018 0.00015
Po11 0.00118 -0.00194 0.00109
Po12 0.00151 0.00076 0.00172

Po7 moved by 0.00001 0.01500 0.00000; energy -228709.936013
V1 0.00071 0.00386 0.00020
V2 -0.01203 0.00931 -0.01137
V3 0.00058 0.00099 0.00022
V4 0.01110 0.00987 0.01176
Sr1 0.00047 0.00092 0.00021
Sr2 -0.00006 0.00043 -0.00088
Sr3 0.00024 -0.00278 0.00045
Sr4 -0.00004 0.00001 0.00023
Po1 0.00065 0.04569 -0.00059
Po2 -0.00093 -0.00085 0.00038
Po3 -0.00005 0.00094 0.00154
Po4 -0.00108 0.00185 -0.00040
Po5 -0.00018 0.00215 -0.00229
Po6 0.00142 0.00203 -0.00040
Po7 -0.00078 -0.07323 0.00013
Po8 -0.00060 -0.00032 0.00084
Po9 0.00033 0.00125 0.00067
Po10 -0.00085 -0.00045 -0.00005
Po11 0.00073 -0.00199 -0.00051
Po12 0.00037 0.00033 -0.00014

Po7 moved by -0.00001 -0.01500 0.00000; energy -228709.935986
V1 0.00071 -0.00331 0.00022
V2 0.01146 -0.00990 0.01206
V3 0.00078 -0.00159 0.00033
V4 -0.01173 -0.00911 -0.01058
Sr1 0.00004 0.00094 -0.00012
Sr2 -0.00003 -0.00096 -0.00064
Sr3 0.00026 0.00206 0.00035
Sr4 -0.00035 0.00007 0.00010
Po1 -0.00012 -0.04570 0.00035
Po2 -0.00100 0.00033 0.00003
Po3 0.00030 -0.00069 -0.00266
Po4 0.00185 -0.00200 -0.00033
Po5 0.00022 -0.00244 0.00302
Po6 -0.00183 -0.00192 -0.00047
Po7 -0.00124 0.07342 -0.00281
Po8 -0.00038 0.00116 0.00093
Po9 -0.00041 0.00048 0.00039
Po10 -0.00006 -0.00004 0.00074
Po11 0.00139 -0.00195 -0.00045
Po12 0.00014 0.00116 -0.00046

Po7 moved by 0.00228 0.00192 0.01470; energy -228709.935753
V1 -0.01808 0.00040 0.02234
V2 0.01372 -0.01292 0.01637
V3 0.00073 0.00011 0.00216
V4 0.01722 0.01534 0.02009
Sr1 0.00007 0.00096 -0.00104
Sr2 0.00010 -0.00023 -0.00142
Sr3 0.01834 -0.00040 0.02238
Sr4 0.00001 -0.00028 -0.00120
Po1 0.00272 0.00530 0.00692
Po2 -0.00065 -0.00043 0.00003
Po3 0.00016 0.00130 0.00518
Po4 0.00201 -0.00059 -0.00328
Po5 -0.00019 -0.00216 0.00533
Po6 0.00165 0.00109 -0.00320
Po7 -0.03422 -0.00776 -0.10319
Po8 -0.00014 0.00078 0.00279
Po9 0.00041 0.00094 0.00072
Po10 -0.00120 -0.00029 0.00053
Po11 -0.00120 -0.00190 0.00054
Po12 -0.00143 0.00073 0.00795

Po7 moved by -0.00228 -0.00192 -0.01470; energy -228709.935751
V1 0.01871 0.00014 -0.02138
V2 -0.01425 0.01207 -0.01582
V3 0.00065 -0.00072 -0.00165
V4 -0.01747 -0.01407 -0.01869
Sr1 0.00043 0.00089 0.00113
Sr2 -0.00022 -0.00031 -0.00006
Sr3 -0.01887 -0.00028 -0.02269
Sr4 -0.00040 0.00036 0.00154
Po1 -0.00219 -0.00554 -0.00715
Po2 -0.00124 -0.00007 0.00041
Po3 0.00007 -0.00098 -0.00622
Po4 -0.00124 0.00041 0.00257
Po5 0.00023 0.00181 -0.00448
Po6 -0.00203 -0.00097 0.00240
Po7 0.03344 0.00792 0.10096
Po8 -0.00083 0.00004 -0.00100
Po9 -0.00054 0.00079 0.00030
Po10 0.00039 -0.00021 0.00018
Po11 0.00334 -0.00204 -0.00158
Po12 0.00201 0.00077 -0.00875

Po8 moved by 0.01499 -0.00001 -0.00065; energy -228709.935955
V1 0.02754 0.00052 -0.02204
V2 0.00931 0.00793 0.01016
V3 0.00111 -0.00037 -0.00072
V4 0.01073 -0.00837 0.01102
Sr1 0.00213 0.00235 -0.00317
Sr2 -0.00006 -0.00029 -0.00065
Sr3 0.00012 -0.00030 0.00032
Sr4 0.00267 0.00358 0.00679
Po1 0.00024 -0.00009 0.00085
Po2 0.00483 -0.00086 0.00079
Po3 0.00919 -0.00038 -0.00101
Po4 -0.00008 0.00047 -0.00141
Po5 0.00854 0.00134 0.00128
Po6 -0.00061 -0.00032 -0.00066
Po7 0.00088 0.00005 -0.00097
Po8 -0.07942 -0.00289 0.00150
Po9 0.00003 0.00034 -0.00007
Po10 0.00097 -0.00031 0.00159
Po11 0.00168 -0.00281 -0.00314
Po12 0.00018 0.00041 -0.00044

Po8 moved by -0.01499 0.00001 0.00065; energy -228709.935966
V1 -0.02517 0.00004 0.02141
V2 -0.01038 -0.00856 -0.01017
V3 0.00027 -0.00024 0.00122
V4 -0.01185 0.00918 -0.01053
Sr1 -0.00167 -0.00057 0.00334
Sr2 -0.00006 -0.00024 -0.00082
Sr3 0.00027 -0.00041 0.00039
Sr4 -0.00305 -0.00341 -0.00637
Po1 0.00033 -0.00005 -0.00098
Po2 -0.00672 0.00038 -0.00038
Po3 -0.00902 0.00075 -0.00012
Po4 0.00087 -0.00063 0.00071
Po5 -0.00855 -0.00175 -0.00056
Po6 0.00024 0.00044 -0.00019
Po7 -0.00203 0.00027 -0.00105
Po8 0.07765 0.00366 0.00187
Po9 -0.00016 0.00138 0.00111
Po10 -0.00180 -0.00019 -0.00088
Po11 0.00049 -0.00114 0.00218
Po12 0.00033 0.00108 -0.00019

Po8 moved by 0.00001 0.01500 0.00000; energy -228709.936011
V1 0.00003 0.00312 0.00023
V2 0.00743 0.00616 0.00860
V3 0.00086 0.00038 0.00024
V4 -0.00960 0.00908 -0.00865
Sr1 0.00210 0.00250 -0.00246
Sr2 -0.00006 -0.00040 -0.00104
Sr3 0.00017 -0.00019 0.00003
Sr4 0.00399 0.00329 0.00707
Po1 0.00049 -0.00075 0.00019
Po2 -0.00068 0.04648 0.00128
Po3 0.00069 0.00215 -0.00082
Po4 0.00048 0.00081 -0.00191
Po5 0.00003 0.00192 0.00091
Po6 -0.00048 0.00089 0.00102
Po7 -0.00004 -0.00059 -0.00059
Po8 -0.00373 -0.07603 -0.00303
Po9 0.00041 0.00129 0.00048
Po10 -0.00249 0.00035 -0.00224
Po11 0.00033 -0.00127 0.00100
Po12 0.00008 0.00081 -0.00032

Po8 moved by -0.00001 -0.01500 0.00000; energy -228709.935940
V1 0.00112 -0.00254 0.00041
V2 -0.00866 -0.00671 -0.00863
V3 0.00058 -0.00099 0.00021
V4 0.00829 -0.00834 0.00912
Sr1 -0.00166 -0.00066 0.00264
Sr2 -0.00006 -0.00013 -0.00044
Sr3 0.00022 -0.00053 0.00065
Sr4 -0.00429 -0.00318 -0.00658
Po1 0.00006 0.00062 -0.00032
Po2 -0.00117 -0.04717 -0.00093
Po3 -0.00043 -0.00189 -0.00028
Po4 0.00032 -0.00095 0.00120
Po5 0.00002 -0.00221 -0.00018
Po6 0.00011 -0.00078 -0.00186
Po7 -0.00108 0.00090 -0.00137
Po8 0.00331 0.07698 0.00515
Po9 -0.00051 0.00043 0.00057
Po10 0.00160 -0.00083 0.00291
Po11 0.00180 -0.00268 -0.00196
Po12 0.00043 0.00068 -0.00033

Po8 moved by 0.00228 0.00192 0.01470; energy -228709.935929
V1 -0.01472 0.00016 0.01859
V2 0.01185 0.01055 0.01618
V3 0.00082 -0.00026 0.00196
V4 0.01038 -0.00864 0.01524
Sr1 -0.00243 -0.00117 0.00337
Sr2 -0.00067 -0.00026 -0.00213
Sr3 0.00050 -0.00015 -0.00172
Sr4 0.00746 0.00683 0.01134
Po1 0.00131 -0.00034 0.00065
Po2 0.00064 0.00493 0.00762
Po3 0.00141 0.00097 -0.00345
Po4 0.00022 -0.00101 0.00385
Po5 0.00089 0.00006 -0.00198
Po6 -0.00033 0.00120 0.00393
Po7 -0.00055 0.00000 0.00100
Po8 -0.01653 -0.01395 -0.08123
Po9 -0.00147 0.00061 0.00092
Po10 0.00248 -0.00016 0.00240
Po11 -0.00082 -0.00026 0.00363
Po12 -0.00043 0.00087 -0.00017

Po8 moved by -0.00228 -0.00192 -0.01470; energy -228709.935893
V1 0.01661 0.00042 -0.01846
V2 -0.01346 -0.01158 -0.01650
V3 0.00060 -0.00036 -0.00145
V4 -0.01180 0.00966 -0.01480
Sr1 0.00280 0.00294 -0.00318
Sr2 0.00055 -0.00027 0.00064
Sr3 -0.00010 -0.00056 0.00239
Sr4 -0.00746 -0.00636 -0.01050
Po1 -0.00075 0.00020 -0.00075
Po2 -0.00257 -0.00551 -0.00716
Po3 -0.00117 -0.00072 0.00230
Po4 0.00056 0.00089 -0.00466
Po5 -0.00082 -0.00033 0.00274
Po6 -0.00004 -0.00114 -0.00488
Po7 -0.00061 0.00032 -0.00300
Po8 0.01576 0.01462 0.08386
Po9 0.00133 0.00110 0.00011
Po10 -0.00329 -0.00030 -0.00172
Po11 0.00292 -0.00364 -0.00450
Po12 0.00093 0.00062 -0.00047

Po9 moved by 0.01499 -0.00001 -0.00065; energy -228709.936406
V1 0.00124 0.00032 0.00076
V2 -0.00044 0.00020 0.00120
V3 0.00074 -0.00033 0.00079
V4 -0.00080 -0.00003 0.00132
Sr1 0.00429 0.00089 -0.00203
Sr2 -0.00058 -0.00025 -0.00619
Sr3 0.00160 -0.00034 -0.00212
Sr4 -0.00014 0.00004 0.00201
Po1 0.00135 -0.00039 0.00092
Po2 -0.00078 -0.00071 -0.00128
Po3 0.00015 -0.00009 -0.00143
Po4 0.00107 0.00040 -0.00259
Po5 -0.00045 -0.00009 -0.00117
Po6 0.00044 -0.00049 -0.00272
Po7 -0.00029 0.00052 -0.00061
Po8 -0.00045 0.00088 -0.00063
Po9 -0.02393 0.00083 0.00361
Po10 0.01296 -0.00012 0.01193
Po11 0.00359 -0.00194 -0.00046
Po12 0.00045 0.00072 -0.00130

Po9 moved by -0.01499 0.00001 0.00065; energy -228709.936328
V1 0.00004 0.00024 -0.00022
V2 -0.00051 -0.00053 -0.00090
V3 0.00065 -0.00028 -0.00029
V4 -0.00020 0.00053 -0.00050
Sr1 -0.00367 0.00096 0.00191
Sr2 0.00006 -0.00027 0.00478
Sr3 -0.00119 -0.00038 0.00275
Sr4 -0.00025 0.00005 -0.00167
Po1 -0.00076 0.00027 -0.00098
Po2 -0.00119 0.00019 0.00169
Po3 0.00008 0.00035 0.00033
Po4 -0.00021 -0.00054 0.00188
Po5 0.00045 -0.00020 0.00189
Po6 -0.00077 0.00060 0.00184
Po7 -0.00081 -0.00021 -0.00137
Po8 -0.00056 -0.00004 0.00241
Po9 0.02454 0.00090 -0.00198
Po10 -0.01429 -0.00039 -0.01172
Po11 -0.00150 -0.00201 -0.00049
Po12 0.00011 0.00077 0.00064

Po9 moved by 0.00001 0.01500 0.00000; energy -228709.936249
V1 0.00071 0.00010 0.00025
V2 -0.00025 -0.00020 -0.00009
V3 0.00067 0.00002 0.00026
V4 -0.00080 -0.00002 0.00065
Sr1 0.00020 0.00153 0.00007
Sr2 -0.00005 0.00148 -0.00075
Sr3 0.00015 0.02787 0.00051
Sr4 -0.00019 -0.00079 0.00022
Po1 0.00029 -0.00056 -0.00009
Po2 -0.00039 -0.00016 0.00041
Po3 0.00016 0.00011 -0.00058
Po4 0.00115 0.00037 -0.00227
Po5 -0.00003 -0.00014 0.00043
Po6 -0.00091 0.00059 0.00152
Po7 -0.00060 0.00054 -0.00094
Po8 -0.00102 0.00085 0.00067
Po9 -0.00023 -0.04128 0.00022
Po10 -0.00031 0.00101 0.00041
Po11 0.00116 0.00657 -0.00055
Po12 0.00027 0.00213 -0.00036

Po9 moved by -0.00001 -0.01500 0.00000; energy -228709.936218
V1 0.00059 0.00046 0.00028
V2 -0.00071 -0.00012 0.00037
V3 0.00073 -0.00063 0.00024
V4 -0.00021 0.00051 0.00013
Sr1 0.00028 0.00032 0.00002
Sr2 0.00001 -0.00201 -0.00072
Sr3 0.00024 -0.02860 0.00066
Sr4 -0.00019 0.00087 0.00015
Po1 0.00026 0.00043 -0.00004
Po2 -0.00157 -0.00036 0.00001
Po3 0.00006 0.00016 -0.00051
Po4 -0.00033 -0.00049 0.00158
Po5 0.00003 -0.00016 0.00031
Po6 0.00053 -0.00051 -0.00238
Po7 -0.00048 -0.00023 -0.00100
Po8 0.00003 -0.00001 0.00113
Po9 -0.00012 0.04302 0.00030
Po10 -0.00048 -0.00150 0.00034
Po11 0.00109 -0.01051 -0.00053
Po12 0.00022 -0.00064 -0.00032

Po9 moved by 0.00228 0.00192 0.01470; energy -228709.936321
V1 -0.00012 0.00041 0.00012
V2 0.00134 0.00084 0.00098
V3 -0.00014 -0.00042 0.00005
V4 0.00095 -0.00070 0.00136
Sr1 -0.00248 0.00107 0.00982
Sr2 -0.00044 -0.00007 -0.00232
Sr3 -0.00056 0.00325 0.00188
Sr4 0.00043 -0.00007 0.00125
Po1 -0.00037 -0.00027 0.00033
Po2 -0.00114 -0.00033 0.00050
Po3 0.00006 -0.00007 -0.00107
Po4 -0.00138 -0.00084 0.00292
Po5 0.00016 -0.00014 0.00032
Po6 -0.00210 0.00108 0.00334
Po7 -0.00041 0.00040 -0.00075
Po8 -0.00112 0.00049 0.00112
Po9 -0.00233 -0.00462 -0.03332
Po10 0.01012 -0.00001 0.01095
Po11 -0.00109 -0.00090 0.00253
Po12 0.00062 0.00092 -0.00003

Po9 moved by -0.00228 -0.00192 -0.01470; energy -228709.936257
V1 0.00140 0.00014 0.00043
V2 -0.00226 -0.00113 -0.00064
V3 0.00153 -0.00018 0.00048
V4 -0.00191 0.00116 -0.00050
Sr1 0.00333 0.00080 -0.01023
Sr2 0.00032 -0.00046 0.00078
Sr3 0.00095 -0.00384 -0.00127
Sr4 -0.00083 0.00015 -0.00093
Po1 0.00089 0.00015 -0.00046
Po2 -0.00082 -0.00018 -0.00011
Po3 0.00017 0.00033 -0.00003
Po4 0.00217 0.00069 -0.00362
Po5 -0.00016 -0.00016 0.00040
Po6 0.00169 -0.00095 -0.00417
Po7 -0.00071 -0.00009 -0.00124
Po8 0.00011 0.00033 0.00063
Po9 0.00254 0.00622 0.03513
Po10 -0.01158 -0.00048 -0.01053
Po11 0.00325 -0.00308 -0.00349
Po12 -0.00009 0.00057 -0.00061

Po10 moved by 0.01499 -0.00001 -0.00065; energy -228709.936282
V1 0.00143 0.00018 0.00004
V2 -0.00205 -0.00071 -0.00057
V3 0.00155 -0.00022 0.00004
V4 -0.00146 0.00075 0.00038
Sr1 0.00482 0.00090 -0.00185
Sr2 0.00208 -0.00024 -0.00499
Sr3 0.00032 -0.00040 0.00194
Sr4 0.00163 0.00002 -0.00030
Po1 0.00182 0.00038 0.00071
Po2 0.00037 0.00166 0.00326
Po3 0.00025 0.00043 -0.00016
Po4 0.00026 0.00021 -0.00097
Po5 0.00288 -0.00041 -0.00379
Po6 -0.00028 -0.00022 -0.00121
Po7 -0.00074 -0.00022 -0.00171
Po8 0.00095 -0.00151 0.00375
Po9 0.01369 0.00094 0.00927
Po10 -0.03038 -0.00033 -0.00162
Po11 0.00003 -0.00196 -0.00147
Po12 0.00287 0.00074 -0.00075

Po10 moved by -0.01499 0.00001 0.00065; energy -228709.936371
V1 -0.00014 0.00038 0.00050
V2 0.00112 0.00037 0.00087
V3 -0.00015 -0.00038 0.00047
V4 0.00047 -0.00025 0.00044
Sr1 -0.00492 0.00095 0.00187
Sr2 -0.00215 -0.00029 0.00353
Sr3 0.00007 -0.00032 -0.00130
Sr4 -0.00199 0.00007 0.00068
Po1 -0.00124 -0.00053 -0.00084
Po2 -0.00235 -0.00220 -0.00291
Po3 -0.00002 -0.00017 -0.00095
Po4 0.00057 -0.00035 0.00026
Po5 -0.00290 0.00012 0.00445
Po6 -0.00008 0.00032 0.00033
Po7 -0.00038 0.00054 -0.00027
Po8 -0.00198 0.00236 -0.00202
Po9 -0.01327 0.00079 -0.00770
Po10 0.02961 -0.00017 0.00197
Po11 0.00207 -0.00198 0.00052
Po12 -0.00230 0.00075 0.00010

Po10 moved by 0.00001 0.01500 0.00000; energy -228709.936235
V1 0.00059 0.00020 0.00034
V2 -0.00045 -0.00007 0.00023
V3 0.00073 -0.00038 0.00023
V4 -0.00051 0.00055 0.00036
Sr1 0.00027 0.00215 0.00007
Sr2 -0.00003 0.00028 -0.00078
Sr3 0.00018 -0.00119 0.00033
Sr4 -0.00031 0.03017 -0.00010
Po1 0.00035 -0.00017 -0.00009
Po2 -0.00088 0.00017 0.00025
Po3 0.00012 0.00001 -0.00059
Po4 0.00053 -0.00002 -0.00034
Po5 -0.00003 -0.00044 0.00040
Po6 -0.00031 -0.00003 -0.00047
Po7 -0.00062 -0.00005 -0.00098
Po8 -0.00055 0.00098 0.00091
Po9 0.00006 0.00212 0.00054
Po10 -0.00041 -0.04215 0.00049
Po11 0.00108 -0.00126 -0.00046
Po12 0.00022 0.00913 -0.00033

Po10 moved by -0.00001 -0.01500 0.00000; energy -228709.936234
V1 0.00071 0.00036 0.00020
V2 -0.00051 -0.00025 0.00007
V3 0.00068 -0.00022 0.00028
V4 -0.00050 -0.00007 0.00044
Sr1 0.00028 -0.00029 -0.00003
Sr2 -0.00004 -0.00081 -0.00079
Sr3 0.00020 0.00048 0.00032
Sr4 -0.00024 -0.03007 0.00001
Po1 0.00020 0.00004 -0.00007
Po2 -0.00107 -0.00065 0.00016
Po3 0.00012 0.00025 -0.00053
Po4 0.00029 -0.00011 -0.00037
Po5 0.00004 0.00014 0.00036
Po6 -0.00006 0.00013 -0.00041
Po7 -0.00049 0.00036 -0.00099
Po8 -0.00044 -0.00019 0.00088
Po9 -0.00024 -0.00039 0.00041
Po10 -0.00018 0.04163 0.00078
Po11 0.00106 -0.00268 -0.00049
Po12 0.00018 -0.00764 -0.00024

Po10 moved by 0.00228 0.00192 0.01470; energy -228709.936158
V1 0.00040 0.00034 -0.00026
V2 -0.00043 -0.00025 -0.00006
V3 0.00067 -0.00045 -0.00036
V4 -0.00011 0.00035 0.00083
Sr1 0.00199 0.00108 -0.00094
Sr2 -0.00748 -0.00015 0.02165
Sr3 0.00076 -0.00051 0.00154
Sr4 0.00121 0.00380 0.00167
Po1 -0.00017 0.00042 0.00108
Po2 0.00056 0.00270 0.00293
Po3 -0.00024 0.00010 -0.00016
Po4 0.00072 -0.00013 0.00006
Po5 -0.00317 -0.00010 0.00603
Po6 0.00004 0.00014 -0.00009
Po7 -0.00038 -0.00032 -0.00090
Po8 0.00102 -0.00231 0.00353
Po9 0.01435 0.00106 0.01089
Po10 -0.00891 -0.00567 -0.04911
Po11 0.00124 -0.00188 0.00000
Po12 -0.00208 0.00179 0.00166

Po10 moved by -0.00228 -0.00192 -0.01470; energy -228709.936192
V1 0.00090 0.00022 0.00077
V2 -0.00055 -0.00009 0.00030
V3 0.00075 -0.00016 0.00083
V4 -0.00093 0.00015 -0.00010
Sr1 -0.00158 0.00078 0.00103
Sr2 0.00698 -0.00041 -0.02203
Sr3 -0.00037 -0.00021 -0.00084
Sr4 -0.00160 -0.00383 -0.00128
Po1 0.00075 -0.00055 -0.00113
Po2 -0.00254 -0.00329 -0.00255
Po3 0.00047 0.00017 -0.00091
Po4 0.00011 0.00000 -0.00077
Po5 0.00325 -0.00019 -0.00537
Po6 -0.00041 -0.00004 -0.00077
Po7 -0.00073 0.00063 -0.00107
Po8 -0.00204 0.00321 -0.00177
Po9 -0.01392 0.00066 -0.00959
Po10 0.00798 0.00531 0.04857
Po11 0.00089 -0.00207 -0.00098
Po12 0.00259 -0.00028 -0.00232

Po11 moved by 0.01499 -0.00001 -0.00065; energy -228709.936264
V1 0.00186 0.00177 0.00103
V2 -0.00031 -0.00027 0.00060
V3 0.00157 -0.00177 0.00126
V4 -0.00150 0.00036 0.00092
Sr1 0.00063 0.00097 -0.00208
Sr2 0.00022 -0.00030 0.00068
Sr3 0.00253 -0.00038 -0.00057
Sr4 0.01001 0.00003 -0.00638
Po1 0.00075 -0.00014 -0.00072
Po2 -0.00030 0.00045 -0.00176
Po3 -0.00182 0.00025 -0.00273
Po4 0.00067 -0.00020 -0.00147
Po5 0.00051 0.00002 0.00083
Po6 0.00003 0.00021 -0.00138
Po7 -0.00071 -0.00017 -0.00328
Po8 0.00011 -0.00039 -0.00116
Po9 0.00237 0.00089 -0.00222
Po10 -0.00136 -0.00024 0.00067
Po11 -0.04064 -0.00192 -0.01211
Po12 0.02539 0.00084 0.02985

Po11 moved by -0.01499 0.00001 0.00065; energy -228709.936224
V1 -0.00058 -0.00121 -0.00050
V2 -0.00066 -0.00006 -0.00032
V3 -0.00017 0.00116 -0.00078
V4 0.00052 0.00013 -0.00013
Sr1 -0.00018 0.00088 0.00221
Sr2 -0.00033 -0.00023 -0.00215
Sr3 -0.00221 -0.00033 0.00141
Sr4 -0.00961 0.00005 0.00656
Po1 -0.00021 0.00002 0.00059
Po2 -0.00169 -0.00095 0.00221
Po3 0.00200 0.00001 0.00154
Po4 0.00016 0.00007 0.00076
Po5 -0.00050 -0.00032 -0.00009
Po6 -0.00038 -0.00012 0.00054
Po7 -0.00040 0.00048 0.00132
Po8 -0.00114 0.00121 0.00299
Po9 -0.00248 0.00083 0.00323
Po10 0.00057 -0.00026 0.00007
Po11 0.04160 -0.00203 0.00989
Po12 -0.02427 0.00065 -0.02933

Po11 moved by 0.00001 0.01500 0.00000; energy -228709.936061
V1 0.00040 0.00056 -0.00005
V2 -0.00052 -0.00028 0.00020
V3 0.00090 -0.00071 0.00066
V4 -0.00047 0.00050 0.00038
Sr1 0.00029 0.04151 -0.00028
Sr2 -0.00006 -0.00248 -0.00074
Sr3 0.00016 -0.00028 0.00036
Sr4 -0.00027 0.00020 0.00012
Po1 0.00034 -0.00011 -0.00013
Po2 -0.00025 0.00033 -0.00142
Po3 0.00018 0.00104 -0.00056
Po4 0.00118 0.00009 0.00009
Po5 -0.00006 0.00068 0.00031
Po6 -0.00094 0.00045 -0.00094
Po7 -0.00057 0.00013 -0.00092
Po8 -0.00125 0.00113 0.00265
Po9 -0.00008 0.00940 0.00056
Po10 -0.00037 0.00046 0.00037
Po11 0.00116 -0.06309 -0.00020
Po12 0.00023 0.01049 -0.00045

Po11 moved by -0.00001 -0.01500 0.00000; energy -228709.936120
V1 0.00089 0.00001 0.00059
V2 -0.00044 -0.00004 0.00009
V3 0.00051 0.00009 -0.00016
V4 -0.00053 -0.00001 0.00042
Sr1 0.00032 -0.03963 -0.00015
Sr2 -0.00004 0.00195 -0.00074
Sr3 0.00023 -0.00043 0.00033
Sr4 -0.00019 -0.00012 0.00019
Po1 0.00021 -0.00002 -0.00002
Po2 -0.00171 -0.00085 0.00184
Po3 0.00001 -0.00078 -0.00058
Po4 -0.00036 -0.00022 -0.00082
Po5 0.00007 -0.00098 0.00043
Po6 0.00056 -0.00036 0.00007
Po7 -0.00052 0.00017 -0.00108
Po8 0.00027 -0.00029 -0.00085
Po9 -0.00016 -0.00768 0.00057
Po10 -0.00039 -0.00096 0.00036
Po11 0.00114 0.05915 -0.00012
Po12 0.00013 -0.00900 -0.00037

Po11 moved by 0.00228 0.00192 0.01470; energy -228709.936056
V1 0.00360 0.00303 0.00162
V2 -0.00153 -0.00003 0.00053
V3 0.00289 -0.00296 0.00220
V4 -0.00178 0.00014 0.00091
Sr1 -0.00076 0.00597 -0.00109
Sr2 0.00033 -0.00061 0.00126
Sr3 -0.00263 -0.00030 0.00945
Sr4 -0.00254 0.00001 -0.00224
Po1 0.00042 -0.00020 -0.00071
Po2 -0.00315 -0.00120 0.00369
Po3 -0.00375 0.00016 -0.00171
Po4 -0.00019 -0.00007 -0.00128
Po5 0.00052 0.00000 0.00092
Po6 -0.00086 0.00014 -0.00096
Po7 -0.00212 0.00007 -0.00001
Po8 -0.00289 0.00182 0.00506
Po9 0.00043 0.00197 0.00310
Po10 -0.00151 -0.00014 0.00104
Po11 -0.01967 -0.00970 -0.06364
Po12 0.03520 0.00192 0.04185

Po11 moved by -0.00228 -0.00192 -0.01470; energy -228709.936070
V1 -0.00234 -0.00253 -0.00116
V2 0.00057 -0.00029 -0.00028
V3 -0.00153 0.00242 -0.00179
V4 0.00079 0.00034 -0.00018
Sr1 0.00126 -0.00423 0.00126
Sr2 -0.00044 0.00007 -0.00271
Sr3 0.00283 -0.00042 -0.00837
Sr4 0.00208 0.00007 0.00263
Po1 0.00012 0.00007 0.00058
Po2 0.00127 0.00071 -0.00330
Po3 0.00401 0.00010 0.00058
Po4 0.00102 -0.00007 0.00061
Po5 -0.00049 -0.00031 -0.00017
Po6 0.00052 -0.00004 0.00016
Po7 0.00098 0.00024 -0.00193
Po8 0.00198 -0.00103 -0.00332
Po9 -0.00060 -0.00020 -0.00209
Po10 0.00069 -0.00036 -0.00034
Po11 0.01980 0.00593 0.06029
Po12 -0.03251 -0.00048 -0.04048

Po12 moved by 0.01499 -0.00001 -0.00065; energy -228709.936264
V1 -0.00012 -0.00103 -0.00089
V2 -0.00021 -0.00007 0.00000
V3 0.00007 0.00096 -0.00018
V4 -0.00003 0.00015 0.00034
Sr1 0.00056 0.00089 0.00089
Sr2 0.00210 -0.00030 -0.00070
Sr3 0.00486 -0.00040 -0.00440
Sr4 0.00235 0.00002 -0.00149
Po1 0.00006 0.00006 0.00034
Po2 -0.00103 -0.00014 -0.00040
Po3 0.00447 0.00014 0.00351
Po4 0.00067 0.00045 0.00005
Po5 -0.00013 -0.00027 0.00005
Po6 0.00004 -0.00044 -0.00025
Po7 -0.00180 0.00026 -0.00296
Po8 -0.00059 0.00024 0.00024
Po9 0.00014 0.00089 0.00081
Po10 0.00206 -0.00023 -0.00249
Po11 0.02555 -0.00194 0.02773
Po12 -0.03900 0.00075 -0.02019

Po12 moved by -0.01499 0.00001 0.00065; energy -228709.936248
V1 0.00139 0.00158 0.00141
V2 -0.00074 -0.00026 0.00028
V3 0.00134 -0.00156 0.00068
V4 -0.00097 0.00034 0.00045
Sr1 -0.00008 0.00097 -0.00083
Sr2 -0.00223 -0.00023 -0.00072
Sr3 -0.00515 -0.00031 0.00524
Sr4 -0.00270 0.00006 0.00167
Po1 0.00049 -0.00018 -0.00048
Po2 -0.00092 -0.00038 0.00083
Po3 -0.00426 0.00013 -0.00465
Po4 0.00016 -0.00056 -0.00074
Po5 0.00014 -0.00003 0.00069
Po6 -0.00040 0.00051 -0.00058
Po7 0.00078 0.00004 0.00090
Po8 -0.00038 0.00059 0.00156
Po9 -0.00031 0.00084 0.00019
Po10 -0.00289 -0.00027 0.00322
Po11 -0.02405 -0.00201 -0.02993
Po12 0.04080 0.00074 0.02082

Po12 moved by 0.00001 0.01500 0.00000; energy -228709.936237
V1 0.00084 -0.00050 0.00040
V2 -0.00045 -0.00021 0.00012
V3 0.00050 0.00067 0.00010
V4 -0.00054 0.00019 0.00043
Sr1 0.00022 -0.00173 0.00006
Sr2 0.00010 0.02718 -0.00064
Sr3 0.00019 -0.00033 0.00035
Sr4 -0.00024 0.00021 0.00018
Po1 0.00028 0.00004 -0.00008
Po2 -0.00056 -0.00027 0.00000
Po3 0.00007 -0.00041 -0.00066
Po4 -0.00079 -0.00024 -0.00168
Po5 0.00005 -0.00046 0.00054
Po6 0.00103 -0.00017 0.00093
Po7 -0.00058 -0.00026 -0.00095
Po8 -0.00082 0.00048 0.00108
Po9 -0.00013 0.00225 0.00050
Po10 -0.00037 0.00814 0.00029
Po11 0.00124 0.00777 -0.00044
Po12 -0.00005 -0.04235 -0.00054

Po12 moved by -0.00001 -0.01500 0.00000; energy -228709.936214
V1 0.00046 0.00104 0.00012
V2 -0.00052 -0.00011 0.00016
V3 0.00090 -0.00126 0.00039
V4 -0.00046 0.00030 0.00036
Sr1 0.00029 0.00359 0.00004
Sr2 0.00019 -0.02772 -0.00055
Sr3 0.00023 -0.00038 0.00036
Sr4 -0.00016 -0.00013 0.00016
Po1 0.00026 -0.00017 -0.00005
Po2 -0.00139 -0.00025 0.00043
Po3 0.00018 0.00067 -0.00040
Po4 0.00160 0.00009 0.00096
Po5 -0.00004 0.00017 0.00020
Po6 -0.00141 0.00028 -0.00180
Po7 -0.00055 0.00057 -0.00102
Po8 -0.00017 0.00035 0.00073
Po9 -0.00008 -0.00052 0.00049
Po10 -0.00036 -0.00864 0.00036
Po11 0.00100 -0.01172 -0.00036
Po12 0.00002 0.04384 -0.00058

Po12 moved by 0.00228 0.00192 0.01470; energy -228709.936001
V1 -0.00078 -0.00076 0.00057
V2 -0.00026 -0.00026 0.00001
V3 0.00028 0.00069 -0.00021
V4 -0.00007 0.00032 0.00031
Sr1 0.00027 0.00054 0.00180
Sr2 0.00288 0.00327 0.00015
Sr3 -0.00364 -0.00035 -0.00167
Sr4 -0.00401 0.00011 0.00970
Po1 -0.00035 -0.00005 0.00040
Po2 -0.00094 -0.00024 0.00035
Po3 0.00282 0.00019 0.00278
Po4 0.00101 0.00091 0.00110
Po5 -0.00019 -0.00031 0.00027
Po6 0.00066 -0.00098 0.00128
Po7 -0.00233 0.00027 0.00740
Po8 -0.00066 0.00040 0.00099
Po9 -0.00098 0.00102 0.00101
Po10 -0.00034 0.00077 0.00198
Po11 0.03463 -0.00076 0.03954
Po12 -0.02799 -0.00478 -0.06773

Po12 moved by -0.00228 -0.00192 -0.01470; energy -228709.936010
V1 0.00203 0.00134 0.00005
V2 -0.00069 -0.00007 0.00031
V3 0.00115 -0.00132 0.00076
V4 -0.00093 0.00017 0.00053
Sr1 0.00019 0.00132 -0.00174
Sr2 -0.00299 -0.00370 -0.00164
Sr3 0.00407 -0.00036 0.00229
Sr4 0.00383 -0.00002 -0.00986
Po1 0.00090 -0.00007 -0.00055
Po2 -0.00101 -0.00027 0.00006
Po3 -0.00267 0.00008 -0.00403
Po4 -0.00016 -0.00101 -0.00179
Po5 0.00019 0.00001 0.00044
Po6 -0.00099 0.00104 -0.00212
Po7 0.00123 0.00003 -0.00929
Po8 -0.00032 0.00042 0.00080
Po9 0.00084 0.00071 0.00002
Po10 -0.00043 -0.00130 -0.00126
Po11 -0.03458 -0.00313 -0.04257
Po12 0.03034 0.00613 0.06958
```

The force constants are Φ(iα, jβ) = −ΔF(jβ)/Δu(iα), with the forces at rest taken off. In the first cell the force on V1 changes by -0.09863 eV/Å along its shift, so its spring that way is 0.09863/0.015 = 6.575 eV/Å² from this one sense. The two senses are averaged, and symmetry supplies the other atoms.

An exact Φ is symmetric, and each row sums to zero over the atoms, since moving the whole crystal costs nothing. The raw one is asymmetric by 0.00031 eV/Å² in root mean square and 0.0015 at most, and its sums miss zero by up to 0.00022. Both faults were taken out. That repair, weighted by the masses and applied to a mode's eigenvector, measures the mode's noise, which is taken as no less than the root-mean-square asymmetry divided by the mode's mean mass, weighted by the squared displacements. For the lowest mode its size is 2.78e-06 eV/Å²/amu, which is worth 521.47 × √2.78e-06 = 0.9 cm⁻¹. A mode whose frequency is under its own noise can't be told from zero.

Each site's own block of Φ gives the springs that hold it when all other atoms stand still, and the frequencies at which it would rattle alone:

| Site | Atoms | Principal springs (eV/Å²) | Lone frequencies (cm⁻¹) |
| --- | --- | --- | --- |
| V1 | 1 | 3.51 5.78 6.93 | 137 176 192 |
| V2 | 1 | 3.96 5.82 6.98 | 145 176 193 |
| V3 | 1 | 3.54 5.55 5.89 | 137 172 177 |
| V4 | 1 | 4.02 4.69 7.16 | 147 158 195 |
| Sr1 | 1 | 1.48 2.75 2.88 | 68 92 95 |
| Sr2 | 1 | 1.38 2.40 3.78 | 65 86 108 |
| Sr3 | 1 | 1.55 1.97 2.97 | 69 78 96 |
| Sr4 | 1 | 2.02 2.57 3.05 | 79 89 97 |
| Po1 | 1 | 4.36 4.58 5.40 | 75 77 84 |
| Po2 | 1 | 4.57 5.06 6.16 | 77 81 90 |
| Po3 | 1 | 3.79 4.42 4.66 | 70 76 78 |
| Po4 | 1 | 4.09 4.71 5.54 | 73 78 85 |
| Po5 | 1 | 4.63 4.93 6.88 | 78 80 95 |
| Po6 | 1 | 4.31 4.60 5.45 | 75 77 84 |
| Po7 | 1 | 4.85 4.94 7.78 | 79 80 101 |
| Po8 | 1 | 4.92 5.12 5.85 | 80 82 87 |
| Po9 | 1 | 1.60 2.35 2.81 | 46 55 60 |
| Po10 | 1 | 1.96 2.79 3.33 | 51 60 66 |
| Po11 | 1 | 2.31 4.07 4.54 | 55 73 77 |
| Po12 | 1 | 1.80 2.87 5.35 | 48 61 83 |

### The modes

Where an element has no stable isotope, one isotope's mass is used: Po-209. Dividing Φ by the square roots of the two masses gives the dynamical matrix, whose eigenvalues are the squared frequencies. Three are the crystal's rigid translations, which leaves 57 optical modes. The matrix was first split by the point group's representations, so that each mode has a label however close two frequencies lie. By symmetry the optical modes are 57A, allowed in both Raman and infrared spectra.

For the highest mode the eigenvalue is 0.1773 eV/Å²/amu, and 521.47 × √0.1773 = 219.6 cm⁻¹. The number of atoms that take part is the inverse of the sum of the squares of their shares of the kinetic energy.

| Mode | cm⁻¹ | THz | Symmetry | Allowed in | Atoms taking part | Kinetic energy and motion |
| --- | --- | --- | --- | --- | --- | --- |
| 1 | 16.5 | 0.49 | A | Raman and infrared | 12.4 | Po 80%, Sr 16% |
| 2 | 22.4 | 0.67 | A | Raman and infrared | 3.1 | Po 96% |
| 3 | 26.1 | 0.78 | A | Raman and infrared | 3.0 | Po 94% |
| 4 | 29.6 | 0.89 | A | Raman and infrared | 4.2 | Po 70%, Sr 29% |
| 5 | 38.9 | 1.17 | A | Raman and infrared | 5.6 | Po 66%, Sr 34% |
| 6 | 39.9 | 1.20 | A | Raman and infrared | 7.2 | Po 72%, Sr 25% |
| 7 | 41.7 | 1.25 | A | Raman and infrared | 7.8 | Po 89% |
| 8 | 43.2 | 1.30 | A | Raman and infrared | 11.3 | Po 72%, Sr 26% |
| 9 | 44.5 | 1.33 | A | Raman and infrared | 9.7 | Po 74%, Sr 23% |
| 10 | 44.8 | 1.34 | A | Raman and infrared | 3.6 | Po 85% |
| 11 | 47.2 | 1.42 | A | Raman and infrared | 4.7 | Po 97% |
| 12 | 47.7 | 1.43 | A | Raman and infrared | 7.4 | Po 78%, Sr 19% |
| 13 | 49.9 | 1.50 | A | Raman and infrared | 4.1 | Po 95% |
| 14 | 51.6 | 1.55 | A | Raman and infrared | 8.5 | Po 80% |
| 15 | 52.1 | 1.56 | A | Raman and infrared | 9.6 | Po 84% |
| 16 | 54.2 | 1.63 | A | Raman and infrared | 9.0 | Po 86% |
| 17 | 56.6 | 1.70 | A | Raman and infrared | 11.4 | Po 70%, Sr 26% |
| 18 | 59.2 | 1.77 | A | Raman and infrared | 4.9 | Po 88% |
| 19 | 63.5 | 1.90 | A | Raman and infrared | 7.2 | Po 66%, Sr 33% |
| 20 | 64.1 | 1.92 | A | Raman and infrared | 12.1 | Po 74%, Sr 25% |
| 21 | 66.8 | 2.00 | A | Raman and infrared | 7.9 | Po 86% |
| 22 | 68.3 | 2.05 | A | Raman and infrared | 7.2 | Po 77%, Sr 20% |
| 23 | 73.2 | 2.19 | A | Raman and infrared | 7.2 | Po 56%, Sr 41% |
| 24 | 76.4 | 2.29 | A | Raman and infrared | 8.6 | Po 62%, Sr 37% |
| 25 | 76.9 | 2.30 | A | Raman and infrared | 7.4 | Po 86% |
| 26 | 79.2 | 2.37 | A | Raman and infrared | 6.9 | Po 66%, Sr 33% |
| 27 | 81.6 | 2.45 | A | Raman and infrared | 7.1 | Po 57%, Sr 42% |
| 28 | 82.4 | 2.47 | A | Raman and infrared | 4.6 | Po 83%, Sr 15% |
| 29 | 83.8 | 2.51 | A | Raman and infrared | 4.5 | Po 86% |
| 30 | 85.2 | 2.55 | A | Raman and infrared | 6.9 | Po 84%, Sr 16% |
| 31 | 85.6 | 2.57 | A | Raman and infrared | 6.7 | Po 88% |
| 32 | 89.9 | 2.69 | A | Raman and infrared | 7.4 | Po 58%, Sr 39% |
| 33 | 91.3 | 2.74 | A | Raman and infrared | 7.5 | Po 68%, Sr 28% |
| 34 | 93.6 | 2.81 | A | Raman and infrared | 4.2 | Po 88% |
| 35 | 94.5 | 2.83 | A | Raman and infrared | 3.1 | Sr 58%, Po 41% |
| 36 | 98.5 | 2.95 | A | Raman and infrared | 7.6 | Po 64%, Sr 35% |
| 37 | 100.1 | 3.00 | A | Raman and infrared | 3.0 | Sr 65%, Po 35% |
| 38 | 102.7 | 3.08 | A | Raman and infrared | 5.8 | Po 85% |
| 39 | 104.2 | 3.12 | A | Raman and infrared | 2.5 | Sr 64%, Po 35% |
| 40 | 105.2 | 3.15 | A | Raman and infrared | 6.2 | Po 63%, Sr 35% |
| 41 | 107.0 | 3.21 | A | Raman and infrared | 7.3 | Po 73%, Sr 25% |
| 42 | 108.9 | 3.26 | A | Raman and infrared | 6.6 | Po 70%, Sr 28% |
| 43 | 113.3 | 3.40 | A | Raman and infrared | 3.6 | V 77% |
| 44 | 114.8 | 3.44 | A | Raman and infrared | 2.9 | Sr 55%, Po 32% |
| 45 | 117.4 | 3.52 | A | Raman and infrared | 6.4 | Sr 54%, Po 44% |
| 46 | 125.5 | 3.76 | A | Raman and infrared | 8.7 | Sr 53%, Po 27%, V 20% |
| 47 | 125.9 | 3.77 | A | Raman and infrared | 4.1 | V 71%, Po 15% |
| 48 | 162.7 | 4.88 | A | Raman and infrared | 3.5 | V 91% |
| 49 | 165.1 | 4.95 | A | Raman and infrared | 3.4 | V 91% |
| 50 | 168.2 | 5.04 | A | Raman and infrared | 2.4 | V 91% |
| 51 | 174.0 | 5.22 | A | Raman and infrared | 2.5 | V 91% |
| 52 | 180.1 | 5.40 | A | Raman and infrared | 2.8 | V 88% |
| 53 | 183.0 | 5.49 | A | Raman and infrared | 3.0 | V 89% |
| 54 | 189.0 | 5.67 | A | Raman and infrared | 2.3 | V 93% |
| 55 | 199.9 | 5.99 | A | Raman and infrared | 2.1 | V 89% |
| 56 | 202.7 | 6.08 | A | Raman and infrared | 3.5 | V 91% |
| 57 | 219.6 | 6.58 | A | Raman and infrared | 3.6 | V 90% |

The eigenvectors of the lowest and highest modes follow, weighted by mass and of unit length, with one partner of any degenerate set:

| Atom | 16 cm⁻¹ (A) | 22 cm⁻¹ (A) | 26 cm⁻¹ (A) | 203 cm⁻¹ (A) | 220 cm⁻¹ (A) |
| --- | --- | --- | --- | --- | --- |
| V1 | -0.002 0.099 -0.005 | 0.065 -0.005 -0.011 | -0.067 -0.008 -0.035 | 0.591 -0.101 0.214 | -0.175 -0.022 0.328 |
| V2 | -0.005 0.099 -0.004 | 0.067 0.003 0.032 | -0.050 0.004 -0.001 | -0.341 0.020 0.208 | 0.335 -0.078 0.458 |
| V3 | -0.002 0.104 0.004 | 0.041 0.009 0.010 | -0.080 0.001 -0.023 | 0.376 0.109 0.384 | -0.054 0.025 0.236 |
| V4 | 0.000 0.107 0.003 | 0.067 -0.001 0.033 | -0.047 -0.008 0.002 | -0.197 -0.018 0.091 | 0.377 0.089 0.479 |
| Sr1 | 0.009 -0.196 -0.007 | 0.023 0.003 0.034 | 0.089 0.001 -0.057 | -0.011 -0.001 -0.008 | 0.006 0.000 -0.024 |
| Sr2 | -0.002 -0.181 0.000 | -0.078 -0.007 0.015 | -0.176 0.004 -0.031 | -0.016 0.001 -0.028 | 0.009 0.000 -0.023 |
| Sr3 | 0.007 -0.263 -0.003 | -0.013 0.003 0.070 | -0.022 0.000 -0.033 | 0.024 0.000 -0.024 | 0.002 0.000 -0.014 |
| Sr4 | 0.002 -0.146 -0.003 | -0.047 -0.007 0.082 | 0.034 0.011 0.007 | 0.023 0.001 -0.013 | -0.002 0.000 -0.023 |
| Po1 | -0.010 0.272 -0.002 | 0.122 0.006 0.092 | -0.121 -0.006 0.039 | 0.012 0.001 -0.006 | -0.044 -0.002 -0.103 |
| Po2 | 0.002 0.135 0.029 | 0.139 0.003 0.054 | -0.089 0.003 0.010 | 0.014 -0.003 0.001 | -0.073 -0.005 -0.128 |
| Po3 | -0.006 0.258 -0.001 | 0.073 0.005 0.017 | -0.137 -0.011 -0.083 | -0.033 -0.008 -0.079 | -0.004 0.000 -0.030 |
| Po4 | 0.011 0.141 0.042 | 0.099 0.007 0.017 | -0.162 0.002 -0.084 | -0.059 -0.001 -0.111 | -0.013 -0.003 -0.039 |
| Po5 | -0.003 0.262 -0.003 | 0.101 0.007 0.024 | -0.116 -0.008 -0.035 | -0.048 0.006 -0.186 | -0.020 0.000 -0.050 |
| Po6 | -0.025 0.136 -0.038 | 0.092 -0.004 0.012 | -0.164 -0.007 -0.091 | -0.013 -0.001 -0.116 | -0.007 0.003 -0.037 |
| Po7 | 0.001 0.280 -0.003 | 0.188 0.005 0.006 | -0.115 -0.006 -0.017 | -0.041 -0.002 0.057 | -0.063 -0.001 -0.177 |
| Po8 | -0.016 0.125 -0.024 | 0.168 -0.005 0.032 | -0.067 -0.004 0.001 | -0.040 0.003 0.037 | -0.021 0.003 -0.127 |
| Po9 | 0.011 -0.393 0.001 | 0.045 0.002 0.072 | 0.674 0.001 0.215 | -0.007 0.000 0.010 | -0.005 0.000 -0.005 |
| Po10 | 0.012 -0.270 0.004 | 0.047 -0.013 0.090 | 0.478 0.018 0.229 | -0.007 0.000 0.008 | 0.007 0.000 0.003 |
| Po11 | 0.005 -0.307 0.003 | -0.550 0.001 -0.334 | -0.003 0.003 -0.032 | -0.011 0.000 -0.020 | -0.004 0.000 0.003 |
| Po12 | 0.011 -0.331 -0.001 | -0.569 -0.012 -0.244 | -0.007 0.009 -0.049 | 0.008 -0.001 0.010 | -0.001 0.000 0.003 |

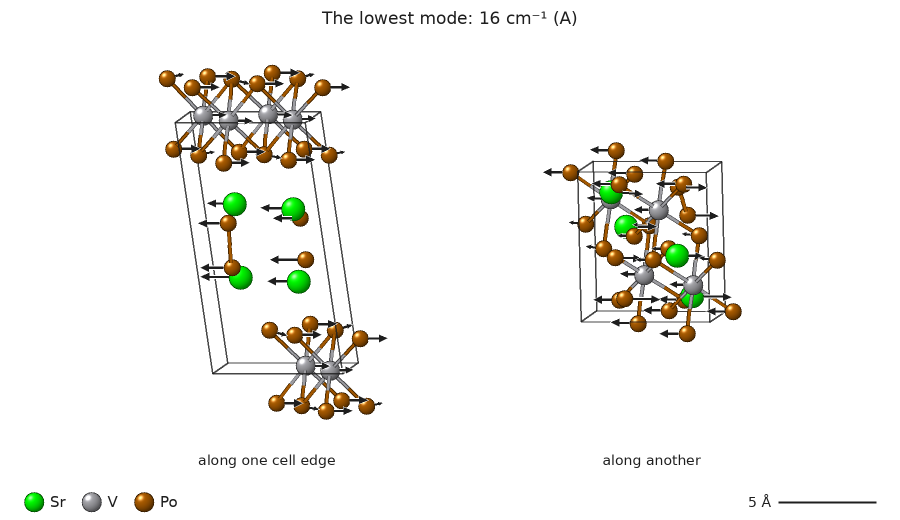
The lowest mode of polymorph S1 of SrVPo3, at 16 cm⁻¹ (A). Its kinetic energy and motion: Po 80%, Sr 16%. The arrows give the atoms' displacements, much enlarged and seen along two edges of the cell. Those under 15% of the largest are left out.

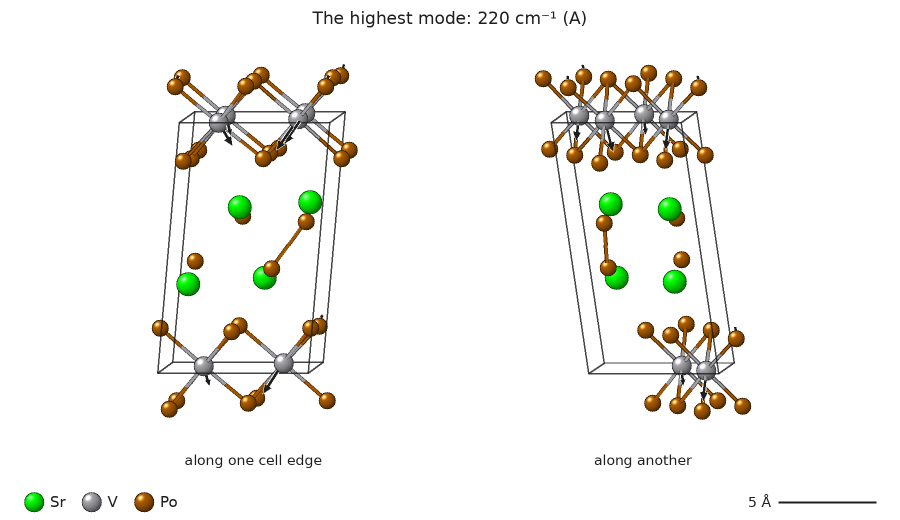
The highest mode of polymorph S1 of SrVPo3, at 220 cm⁻¹ (A). Its kinetic energy and motion: V 90%. The arrows give the atoms' displacements, much enlarged and seen along two edges of the cell. Those under 15% of the largest are left out.

### Convergence and error bars

To test the settings, a mode was frozen in, by 0.03 Å for the atom that moves most, in both senses. The table has its normal coordinate Q in Å √amu, and the returned forces projected on it, in eV/(Å √amu). The frequency is 521.47 times the root of (F₋ − F₊)/2Q.

| Mode | k-mesh | Cutoff (eV) | Q | F₊ | F₋ | cm⁻¹ |
| --- | --- | --- | --- | --- | --- | --- |
| 16 cm⁻¹ (A) | 5×5×3 | 500 | 1.06868 | -0.001063 | 0.001072 | 16.48 |
| 16 cm⁻¹ (A) | 7×8×4 | 500 | 1.06868 | -0.001043 | 0.001034 | 16.26 |
| 16 cm⁻¹ (A) | 5×5×3 | 650 | 1.06868 | -0.001063 | 0.001073 | 16.49 |
| 220 cm⁻¹ (A) | 5×5×3 | 500 | 0.34777 | -0.061530 | 0.061840 | 219.62 |
| 220 cm⁻¹ (A) | 7×8×4 | 500 | 0.34777 | -0.055716 | 0.062983 | 215.42 |
| 220 cm⁻¹ (A) | 5×5×3 | 650 | 0.34777 | -0.061512 | 0.061793 | 219.56 |

So the mode at 16 cm⁻¹ (A) moves by 0.22 for the finer mesh, 0.00 for the higher cutoff, 0.01 for freezing the mode in place of single atoms and 0.02 for the noise in the force constants, which add in quadrature to ±0.3 cm⁻¹.

So the mode at 220 cm⁻¹ (A) moves by 4.20 for the finer mesh, 0.06 for the higher cutoff, 0.06 for freezing the mode in place of single atoms and 0.01 for the noise in the force constants, which add in quadrature to ±4.2 cm⁻¹.

The error bars are numerical, and rounded up. They leave out the functional's own error, which is usually the larger, and all effects of temperature.

### Against the learned potential

The search kept no frequencies for this cell, so they can't be compared.

```
Our DFT code, r²SCAN+rVV10+U with spin, the search for a lower electronic state: 20 atoms (P1 at rest), 3×3×2 k-points, 500 eV, 143 s on one NVIDIA GB200 GPU
Our DFT code, r²SCAN+rVV10+U with spin, a relaxation of the cell and the atoms: 20 atoms (P1 at rest), 5×5×3 k-points, 500 eV, 93.7 min on one NVIDIA GB200 GPU
Our DFT code, r²SCAN+rVV10+U with spin, the forces and stress at rest: 20 atoms (P1 at rest), 5×5×3 k-points, 500 eV, 21 s on one NVIDIA GB200 GPU
Our DFT code, r²SCAN+rVV10+U with spin, the forces of a displaced cell: 20 atoms (P1 at rest), 5×5×3 k-points, 500 eV, 21 s (median of 120 runs) on one NVIDIA GB200 GPU
Our DFT code, r²SCAN+rVV10+U with spin, the forces of a frozen mode: 20 atoms (P1 at rest), 5×5×3 k-points, 500 eV, 25 s (median of 4 runs) on one NVIDIA GB200 GPU
Our DFT code, r²SCAN+rVV10+U with spin, the forces of a frozen mode: 20 atoms (P1 at rest), 7×8×4 k-points, 500 eV, 69 s (median of 4 runs) on one NVIDIA GB200 GPU
Our DFT code, r²SCAN+rVV10+U with spin, the forces of a frozen mode: 20 atoms (P1 at rest), 5×5×3 k-points, 650 eV, 34 s (median of 4 runs) on one NVIDIA GB200 GPU
```

### Limits

Only Γ was calculated, so these modes say nothing of distortions that enlarge the cell. They are harmonic, at 0 K.

## Molecular dynamics of SrVPo3, polymorph S1

Classical molecular dynamics in the open learned potential PET-MAD (pet-mad-s v1.6.0), which learned r²SCAN, by velocity Verlet with stochastic rescaling of the velocities and of the cell, which sample the constant-temperature, constant-pressure ensemble. It asks whether the structure survives heat, where it melts, and how its atoms move. The nuclei are classical, which overstates the heat capacity and the expansion of light or stiffly bound atoms near room temperature, and understates their motion. The potential has no explicit electrons or spins. The runs last tens of picoseconds in small boxes, so surviving them shows that nothing happens quickly, and says nothing of slow decomposition. PET-MAD has no spin–orbit coupling, and no bar covers that. It learned calculations without spin, so these values are for the compound with no magnetic moments. The atomic mass is taken as 209 for Po, and the heat and damage of radioactive decay are left out.

### The box

Relaxed again in the learned potential PET-MAD, the cell has 20 atoms, with a = 6.656, b = 6.924 and c = 14.344 Å, α = 83.3°, β = 80.7° and γ = 89.9°. Its volume is 32.397 Å³ per atom, 3.0% less than in r²SCAN+rVV10. This is the smallest cell with its shortest edges, and all directions below refer to it.

| Atom | Element | x | y | z |
| --- | --- | --- | --- | --- |
| 1 | V | 0.6873 | 0.1250 | 0.9959 |
| 2 | V | 0.3106 | 0.8748 | 0.0040 |
| 3 | V | 0.6877 | 0.6267 | 0.9974 |
| 4 | V | 0.3102 | 0.3733 | 0.0028 |
| 5 | Sr | 0.0465 | 0.7799 | 0.3760 |
| 6 | Sr | 0.4603 | 0.7202 | 0.6216 |
| 7 | Sr | 0.9570 | 0.2202 | 0.6237 |
| 8 | Sr | 0.5438 | 0.2798 | 0.3771 |
| 9 | Po | 0.1095 | 0.6505 | 0.8930 |
| 10 | Po | 0.3720 | 0.5892 | 0.1422 |
| 11 | Po | 0.8869 | 0.3485 | 0.1079 |
| 12 | Po | 0.6258 | 0.4110 | 0.8579 |
| 13 | Po | 0.8905 | 0.8489 | 0.1069 |
| 14 | Po | 0.6237 | 0.9076 | 0.8575 |
| 15 | Po | 0.1067 | 0.1504 | 0.8935 |
| 16 | Po | 0.3738 | 0.0926 | 0.1423 |
| 17 | Po | 0.9637 | 0.7224 | 0.6164 |
| 18 | Po | 0.5456 | 0.7790 | 0.3819 |
| 19 | Po | 0.0401 | 0.2782 | 0.3842 |
| 20 | Po | 0.4586 | 0.2216 | 0.6179 |

It was repeated 3×2×1 times, which gives 120 atoms and a box 13.8 Å wide at its narrowest. The time step was 3 fs, set by the lightest atom.

### Heating until it flows

Three independent runs began at 100 K and were heated at 20 K/ps at zero pressure, with the cell free to change size and shape. The first run's table has every element. Each row is a mean over 2 ps. An element's order is the projection of its 20 strongest Bragg amplitudes on those of the crystal at rest, Re Σ F(hkl) F₀(hkl)* / Σ |F₀(hkl)|². Vibration lowers it gently, and melting takes it to 0. Its move is the mean squared shift, in Å², of its atoms' mean positions since two rows before. The order counts as lost from where its mean over the atoms stays under 0.25, which sliding layers or turning groups can bring about too. The box flows from where every element's move stays over 1.5 Å².

| T (K) | Enthalpy (meV/atom) | V (Å³/atom) | V order | Sr order | Po order | Mean order | V move | Sr move | Po move |
| --- | --- | --- | --- | --- | --- | --- | --- | --- | --- |
| 120 | 0.0 | 32.563 | 0.99 | 0.99 | 0.98 | 0.98 | 0.00 | 0.00 | 0.00 |
| 160 | 8.4 | 32.669 | 0.99 | 0.98 | 0.98 | 0.98 | 0.00 | 0.00 | 0.00 |
| 199 | 18.7 | 32.931 | 0.99 | 0.98 | 0.97 | 0.98 | 0.00 | 0.00 | 0.00 |
| 239 | 28.0 | 32.746 | 0.98 | 0.97 | 0.97 | 0.97 | 0.00 | 0.00 | 0.00 |
| 279 | 42.8 | 32.911 | 0.98 | 0.96 | 0.96 | 0.96 | 0.00 | 0.00 | 0.00 |
| 319 | 52.7 | 32.903 | 0.97 | 0.96 | 0.96 | 0.96 | 0.00 | 0.00 | 0.00 |
| 358 | 61.3 | 32.819 | 0.97 | 0.96 | 0.95 | 0.95 | 0.00 | 0.00 | 0.00 |
| 398 | 73.9 | 32.890 | 0.97 | 0.94 | 0.94 | 0.95 | 0.00 | 0.00 | 0.00 |
| 438 | 86.1 | 33.115 | 0.96 | 0.94 | 0.94 | 0.95 | 0.00 | 0.00 | 0.00 |
| 478 | 92.8 | 33.128 | 0.96 | 0.94 | 0.94 | 0.94 | 0.00 | 0.00 | 0.00 |
| 518 | 104.8 | 33.266 | 0.96 | 0.93 | 0.93 | 0.94 | 0.00 | 0.01 | 0.00 |
| 557 | 119.1 | 33.290 | 0.96 | 0.93 | 0.92 | 0.93 | 0.00 | 0.00 | 0.00 |
| 597 | 129.2 | 33.501 | 0.96 | 0.92 | 0.92 | 0.93 | 0.00 | 0.01 | 0.01 |
| 637 | 134.7 | 33.345 | 0.95 | 0.92 | 0.92 | 0.92 | 0.00 | 0.01 | 0.01 |
| 677 | 144.5 | 33.554 | 0.94 | 0.90 | 0.90 | 0.91 | 0.00 | 0.01 | 0.01 |
| 716 | 164.3 | 34.263 | 0.94 | 0.89 | 0.90 | 0.90 | 0.00 | 0.01 | 0.00 |
| 756 | 175.7 | 34.172 | 0.93 | 0.87 | 0.88 | 0.89 | 0.00 | 0.07 | 0.03 |
| 796 | 190.1 | 33.935 | 0.93 | 0.89 | 0.89 | 0.90 | 0.00 | 0.01 | 0.01 |
| 836 | 202.4 | 34.298 | 0.93 | 0.88 | 0.88 | 0.89 | 0.01 | 0.07 | 0.03 |
| 876 | 217.7 | 34.420 | 0.92 | 0.87 | 0.87 | 0.88 | 0.00 | 0.02 | 0.01 |
| 915 | 235.0 | 34.654 | 0.90 | 0.87 | 0.86 | 0.87 | 0.01 | 0.02 | 0.02 |
| 955 | 236.0 | 34.521 | 0.91 | 0.86 | 0.85 | 0.86 | 0.01 | 0.03 | 0.01 |
| 995 | 250.2 | 34.085 | 0.90 | 0.86 | 0.84 | 0.86 | 0.01 | 0.02 | 0.01 |
| 1035 | 271.2 | 35.037 | 0.88 | 0.84 | 0.83 | 0.84 | 0.01 | 0.01 | 0.01 |
| 1074 | 279.0 | 35.161 | 0.88 | 0.80 | 0.82 | 0.83 | 0.01 | 0.22 | 0.09 |
| 1114 | 277.3 | 33.856 | 0.87 | 0.84 | 0.79 | 0.82 | 0.05 | 0.07 | 0.06 |
| 1154 | 295.3 | 34.235 | 0.87 | 0.82 | 0.80 | 0.82 | 0.03 | 0.06 | 0.04 |
| 1194 | 309.6 | 34.488 | 0.84 | 0.81 | 0.77 | 0.79 | 0.05 | 0.13 | 0.07 |
| 1234 | 355.0 | 35.302 | 0.69 | 0.80 | 0.67 | 0.70 | 0.37 | 0.07 | 0.12 |
| 1273 | 393.5 | 36.447 | 0.52 | 0.75 | 0.50 | 0.55 | 0.75 | 0.11 | 0.38 |
| 1313 | 411.4 | 37.035 | 0.37 | 0.73 | 0.38 | 0.45 | 1.41 | 0.08 | 0.79 |
| 1353 | 425.7 | 38.048 | 0.19 | 0.55 | 0.17 | 0.25 | 2.56 | 0.77 | 1.94 |
| 1393 | 454.0 | 38.914 | 0.10 | 0.28 | 0.04 | 0.10 | 4.94 | 1.63 | 4.74 |
| 1433 | 461.3 | 38.985 | 0.15 | 0.21 | 0.04 | 0.09 | 5.19 | 0.77 | 5.54 |
| 1472 | 504.3 | 38.869 | 0.10 | 0.07 | 0.01 | 0.04 | 2.97 | 1.89 | 5.63 |
| 1512 | 514.8 | 39.297 | 0.10 | 0.04 | 0.00 | 0.03 | 3.63 | 3.01 | 5.37 |
| 1552 | 550.8 | 39.292 | 0.09 | 0.08 | -0.01 | 0.03 | 3.26 | 6.59 | 6.88 |
| 1592 | 542.9 | 39.779 | 0.04 | 0.08 | 0.02 | 0.04 | 4.97 | 7.90 | 8.87 |
| 1631 | 580.5 | 40.885 | 0.04 | 0.09 | -0.03 | 0.01 | 8.00 | 5.58 | 10.61 |

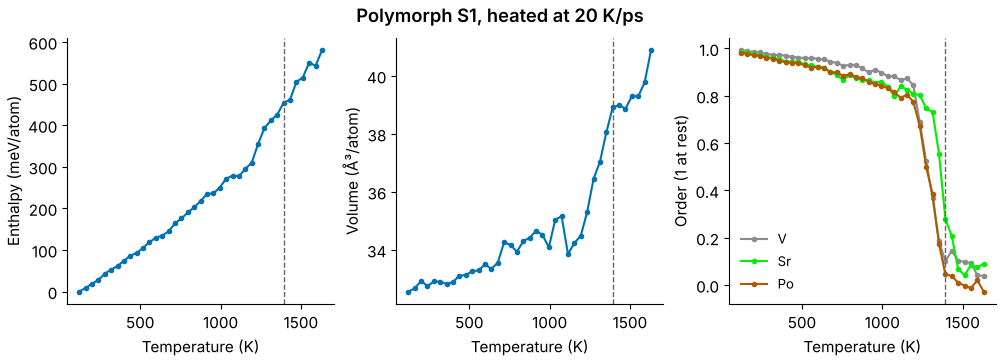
The enthalpy (from the first point), volume and each element's order as polymorph S1 is heated at 20 K/ps in the learned potential PET-MAD. The dashed line, at 1393 K, is where the order's mean over the atoms falls under 0.25 for good.

Heated at 20 K/ps, the crystal lost its order at about 1393 K, and all its atoms flowed from about 1472 K. A perfect crystal with no surface superheats at this rate, so it would melt below where it flowed.

Another run, with the order's mean over the atoms, and the least move among the elements:

| T (K) | Enthalpy (meV/atom) | V (Å³/atom) | Mean order | Move |
| --- | --- | --- | --- | --- |
| 120 | 0.0 | 32.600 | 0.98 | 0.00 |
| 160 | 10.8 | 32.684 | 0.97 | 0.00 |
| 199 | 21.8 | 32.761 | 0.97 | 0.00 |
| 239 | 32.0 | 32.762 | 0.96 | 0.00 |
| 279 | 39.7 | 32.739 | 0.95 | 0.00 |
| 319 | 51.1 | 32.890 | 0.95 | 0.00 |
| 358 | 67.0 | 33.026 | 0.94 | 0.00 |
| 398 | 72.4 | 33.118 | 0.94 | 0.00 |
| 438 | 83.2 | 33.167 | 0.93 | 0.00 |
| 478 | 97.0 | 33.005 | 0.93 | 0.00 |
| 518 | 111.6 | 33.453 | 0.93 | 0.00 |
| 557 | 130.6 | 33.758 | 0.93 | 0.00 |
| 597 | 131.5 | 33.637 | 0.93 | 0.00 |
| 637 | 130.9 | 33.500 | 0.93 | 0.00 |
| 677 | 155.2 | 33.652 | 0.91 | 0.00 |
| 716 | 153.6 | 33.174 | 0.91 | 0.00 |
| 756 | 166.7 | 33.521 | 0.91 | 0.00 |
| 796 | 194.3 | 34.005 | 0.89 | 0.01 |
| 836 | 202.7 | 33.934 | 0.88 | 0.00 |
| 876 | 223.7 | 34.656 | 0.88 | 0.01 |
| 915 | 228.9 | 34.475 | 0.87 | 0.01 |
| 955 | 229.0 | 33.852 | 0.87 | 0.01 |
| 995 | 241.0 | 34.018 | 0.85 | 0.02 |
| 1035 | 261.6 | 34.508 | 0.85 | 0.01 |
| 1074 | 287.0 | 34.464 | 0.80 | 0.03 |
| 1114 | 305.2 | 34.857 | 0.80 | 0.04 |
| 1154 | 308.2 | 34.989 | 0.80 | 0.06 |
| 1194 | 354.0 | 35.254 | 0.71 | 0.14 |
| 1234 | 408.1 | 36.155 | 0.47 | 0.30 |
| 1273 | 425.9 | 37.382 | 0.23 | 1.06 |
| 1313 | 437.4 | 37.906 | 0.12 | 2.83 |
| 1353 | 458.4 | 38.009 | 0.06 | 2.25 |
| 1393 | 500.7 | 39.216 | 0.05 | 2.40 |
| 1433 | 493.7 | 39.510 | 0.04 | 3.42 |
| 1472 | 514.5 | 40.922 | 0.02 | 3.47 |

Another run, with the order's mean over the atoms, and the least move among the elements:

| T (K) | Enthalpy (meV/atom) | V (Å³/atom) | Mean order | Move |
| --- | --- | --- | --- | --- |
| 120 | 0.0 | 32.760 | 0.98 | 0.00 |
| 160 | 7.4 | 32.552 | 0.97 | 0.00 |
| 199 | 18.5 | 32.789 | 0.97 | 0.00 |
| 239 | 29.7 | 32.951 | 0.96 | 0.00 |
| 279 | 38.9 | 32.906 | 0.95 | 0.00 |
| 319 | 56.3 | 33.009 | 0.95 | 0.00 |
| 358 | 61.3 | 32.920 | 0.95 | 0.00 |
| 398 | 65.0 | 32.880 | 0.95 | 0.00 |
| 438 | 76.9 | 32.878 | 0.94 | 0.00 |
| 478 | 98.9 | 33.323 | 0.93 | 0.00 |
| 518 | 104.4 | 33.077 | 0.94 | 0.00 |
| 557 | 111.4 | 33.176 | 0.93 | 0.00 |
| 597 | 130.1 | 33.464 | 0.92 | 0.00 |
| 637 | 131.9 | 33.327 | 0.92 | 0.00 |
| 677 | 155.1 | 33.791 | 0.91 | 0.00 |
| 716 | 163.8 | 33.758 | 0.90 | 0.00 |
| 756 | 165.4 | 33.584 | 0.90 | 0.00 |
| 796 | 195.0 | 34.163 | 0.89 | 0.01 |
| 836 | 203.6 | 33.193 | 0.88 | 0.01 |
| 876 | 210.7 | 33.603 | 0.88 | 0.01 |
| 915 | 219.6 | 33.926 | 0.87 | 0.01 |
| 955 | 223.2 | 33.777 | 0.87 | 0.01 |
| 995 | 241.6 | 34.191 | 0.86 | 0.01 |
| 1035 | 270.9 | 34.387 | 0.82 | 0.02 |
| 1074 | 287.2 | 34.463 | 0.82 | 0.04 |
| 1114 | 309.6 | 35.864 | 0.80 | 0.03 |
| 1154 | 316.6 | 35.744 | 0.81 | 0.02 |
| 1194 | 332.2 | 35.533 | 0.69 | 0.04 |
| 1234 | 350.9 | 35.787 | 0.59 | 0.07 |
| 1273 | 394.0 | 36.668 | 0.45 | 0.12 |
| 1313 | 418.5 | 37.471 | 0.31 | 0.12 |
| 1353 | 404.4 | 37.470 | 0.25 | 0.46 |
| 1393 | 423.8 | 38.877 | 0.19 | 0.72 |
| 1433 | 449.6 | 38.750 | 0.21 | 1.20 |
| 1472 | 453.9 | 38.620 | 0.18 | 1.44 |
| 1512 | 505.7 | 39.810 | 0.13 | 1.20 |
| 1552 | 512.8 | 40.617 | 0.07 | 2.86 |
| 1592 | 503.6 | 41.143 | 0.05 | 3.34 |
| 1631 | 577.4 | 43.552 | 0.04 | 2.44 |
| 1671 | 620.2 | 44.821 | 0.02 | 5.00 |
| 1711 | 646.7 | 43.753 | 0.01 | 5.40 |

Read in the same way, the runs give:

| Run | Order lost (K) | Flows (K) |
| --- | --- | --- |
| 1 | 1393 | 1472 |
| 2 | 1273 | 1313 |
| 3 | 1353 | 1552 |

Over 3 independent heating runs the order was lost at 1340 ± 35 K. That error is the runs' scatter, and leaves out the potential's own. It is the standard error of the mean, or half the step between rows if that is larger.

### The crystal beside its own melt

A second copy of the box was melted, and cooled to 990 K. That melt and the crystal were each followed there for 4 ps at zero pressure. The enthalpy is from the crystal at rest. Errors are from five blocks, and are doubled, since blocks so short are correlated.

|  | Enthalpy (meV/atom) | V (Å³/atom) |
| --- | --- | --- |
| Crystal | 275.1 ± 9.4 | 34.387 ± 0.290 |
| Melt | 372.3 ± 6.4 | 39.015 ± 0.443 |

So the heat of melting at that temperature is 372.3 − 275.1 = 97 ± 11 meV per atom, and the volume changes by 39.015/34.387 − 1 = 13%. A melt that is thick at that temperature may not have had time to settle, which those errors leave out.

A surface takes away the barrier to melting, so such a melt was stacked on a slab of the crystal 28.2 Å thick, cut across the b axis where that leaves the least dipole. That gave 360 atoms, 45.3 Å long, with two interfaces of 290 Å². Copies settled for 2 ps at each temperature and then ran for 20 ps at zero pressure. Melting takes up heat and freezing gives it out, so the enthalpy shows which side grows. The table has it in meV per atom, from the mean of each run's first three values.

| Time (ps) | 800 K | 900 K | 1000 K | 1100 K | 1200 K | 1300 K |
| --- | --- | --- | --- | --- | --- | --- |
| 0.5 | 7.4 | -3.7 | 2.6 | -3.8 | 4.7 | 0.0 |
| 1.5 | -1.9 | 1.1 | -1.8 | -0.5 | -8.3 | 0.2 |
| 2.5 | -5.4 | 2.6 | -0.8 | 4.3 | 3.6 | -0.2 |
| 3.5 | -5.5 | 3.8 | 0.0 | -14.0 | 3.3 | 17.8 |
| 4.5 | -11.6 | 5.4 | 0.8 | -15.1 | 21.7 | 15.5 |
| 5.5 | -11.7 | 2.0 | -1.3 | -10.3 | 22.6 | 9.1 |
| 6.5 | 0.6 | -1.2 | -1.0 | -10.4 | 21.8 | -7.7 |
| 7.5 | -10.6 | 5.0 | 1.3 | -3.0 | 13.7 | 0.3 |
| 8.5 | -6.5 | 4.5 | -4.4 | 4.4 | 19.7 | -4.2 |
| 9.5 | -7.0 | -1.8 | -5.9 | -0.8 | 27.6 | 0.2 |
| 10.5 | -16.5 | -9.8 | -10.2 | 6.3 | 19.0 | 7.4 |
| 11.5 | 0.9 | -8.8 | -0.9 | -4.7 | 26.1 | 23.0 |
| 12.5 | -7.4 | -5.2 | 17.7 | 16.2 | 23.9 | 15.4 |
| 13.5 | -10.0 | 4.3 | 17.1 | 18.4 | 28.3 | -0.7 |
| 14.5 | -6.9 | -6.5 | 15.7 | 13.3 | 24.8 | 17.8 |
| 15.5 | -9.9 | -7.5 | 7.7 | 11.0 | 23.7 | 14.3 |
| 16.5 | -3.8 | -3.7 | 9.3 | 5.3 | 30.8 | 7.9 |
| 17.5 | -9.2 | -3.3 | 12.2 | 1.5 | 32.6 | 11.5 |
| 18.5 | -17.0 | -2.1 | 7.7 | -3.0 | 35.3 | 10.4 |
| 19.5 | -10.1 | -8.3 | 9.1 | 0.4 | 35.3 | 18.3 |

The mean of the last three values, over the heat of melting of 97 meV per atom, is the run's rise, which is about the share of the box that melted between those times. It misses what melted sooner, so it can be small in a hot run whose slab has gone. Its error is from the scatter between successive values, taken 1.6 times since they are correlated. The table also gives the share of each element's atoms in the slab that ended within 1.5 Å of where they began, and the share of the melt's atoms within 0.7 Å of the crystal's lattice, carried on beyond its faces, at the start and at the end. A run melts if its rise is over 6% and over twice its error. If instead no element kept 30% of its places, its slab counts as gone, by melting while it settled, provided that a colder run melted. Otherwise it has only left its places, as sliding would do too. It grows if half the melt ends on the lattice, or if the enthalpy fell by 6% and the share on the lattice rose by 10 points, since a cold melt also gives out heat by relaxing.

| T (K) | Rise (%) | V kept (%) | Sr kept (%) | Po kept (%) | Melt on the lattice (%) | Verdict |
| --- | --- | --- | --- | --- | --- | --- |
| 800 | -12 ± 7 | 85 | 96 | 91 | 3 to 5 | steady |
| 900 | -5 ± 5 | 77 | 100 | 90 | 0 to 8 | steady |
| 1000 | 10 ± 5 | 29 | 81 | 40 | 2 to 2 | steady |
| 1100 | 0 ± 8 | 27 | 77 | 42 | 3 to 3 | steady |
| 1200 | 35 ± 7 | 6 | 25 | 12 | 5 to 6 | melts |
| 1300 | 14 ± 9 | 6 | 10 | 9 | 2 to 2 | slab gone |

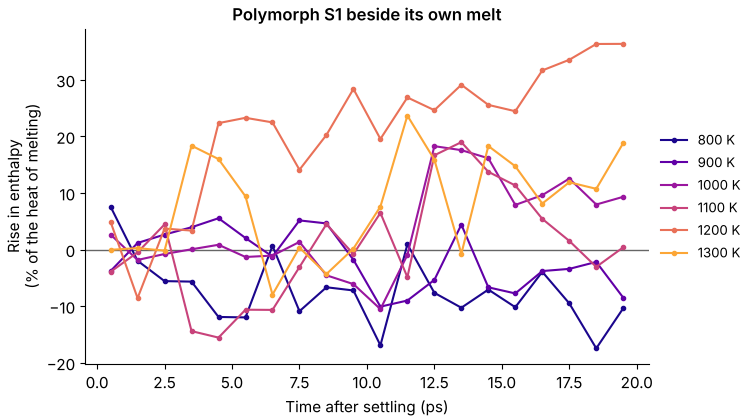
The enthalpy of a box of polymorph S1 and its melt against time, at 6 temperatures, from each run's start and as a share of the heat of melting. A rising line is melting, and a falling one is growth or a relaxing melt. A level line is a slab that neither melts nor grows, or one that has already gone. At 1300 K the slab had gone, but any rise from the run's start to its end is too small or too uncertain to show by itself that it melted.

Beside its own melt it melted from 1200 K, and at 1100 K did not clearly melt in 20 ps. It was never seen to grow, so the melting point may be well below 1200 K, and below runs in which the slab stood. A complex crystal grows far more slowly than it melts, and a slab this thin can melt a little below the bulk. This is melting to a liquid of the same composition, and a real sample may first split into other compounds, which takes longer than any of these runs.

### Runs at fixed temperatures

Independent runs began from the crystal at rest. Each settled for 5 ps and was measured for 10 ps at zero pressure, and then ran for 10 ps in its mean cell with a weak thermostat, so that the vibrations are undisturbed. The temperatures were chosen from the runs above. The enthalpy is measured from the crystal at rest, and errors are from five blocks, taken 1.5 times since blocks so short are correlated.

| T set (K) | T found (K) | Enthalpy (meV/atom) | V (Å³/atom) | a (Å) | b (Å) | c (Å) | α (°) | β (°) | γ (°) |
| --- | --- | --- | --- | --- | --- | --- | --- | --- | --- |
| 300 | 303 | 79.8 ± 3.8 | 32.893 ± 0.047 | 6.677 ± 0.007 | 6.992 ± 0.018 | 14.370 ± 0.042 | 83.09 ± 0.69 | 81.22 ± 0.23 | 90.12 ± 0.14 |
| 500 | 503 | 135.1 ± 3.8 | 33.446 ± 0.133 | 6.714 ± 0.018 | 6.989 ± 0.015 | 14.487 ± 0.079 | 83.46 ± 0.70 | 82.24 ± 0.34 | 90.02 ± 0.18 |
| 700 | 710 | 193.6 ± 5.2 | 33.644 ± 0.156 | 6.734 ± 0.017 | 7.014 ± 0.033 | 14.555 ± 0.135 | 83.02 ± 0.51 | 80.59 ± 0.57 | 89.72 ± 0.20 |
| 900 | 873 | 240.8 ± 5.6 | 33.923 ± 0.327 | 6.736 ± 0.028 | 7.069 ± 0.031 | 14.464 ± 0.135 | 82.70 ± 0.57 | 83.52 ± 0.59 | 89.95 ± 0.20 |
| 1100 | 1087 | 333.6 ± 8.3 | 35.240 ± 0.414 | 6.833 ± 0.055 | 7.115 ± 0.009 | 14.761 ± 0.080 | 83.35 ± 0.41 | 81.73 ± 0.54 | 90.97 ± 0.54 |

A run that is still changing shows a drift. These are successive tenths of each measured stretch, as the enthalpy in meV per atom and V in Å³ per atom.

| Tenth | 300 K | 500 K | 700 K | 900 K | 1100 K |
| --- | --- | --- | --- | --- | --- |
| 1 | 72.6, 32.900 | 131.0, 33.736 | 212.8, 33.951 | 236.8, 34.391 | 320.9, 34.706 |
| 2 | 77.1, 32.814 | 132.7, 33.481 | 200.7, 34.031 | 236.6, 34.584 | 339.9, 34.958 |
| 3 | 83.7, 33.052 | 129.4, 33.075 | 191.3, 33.847 | 230.8, 34.442 | 333.1, 34.645 |
| 4 | 85.9, 32.916 | 125.0, 33.410 | 192.3, 33.610 | 230.3, 34.122 | 317.5, 34.941 |
| 5 | 86.4, 32.852 | 136.4, 33.747 | 187.6, 33.812 | 236.8, 33.802 | 323.7, 35.316 |
| 6 | 87.2, 32.812 | 143.6, 33.585 | 194.3, 33.345 | 237.9, 33.573 | 315.9, 34.232 |
| 7 | 81.9, 32.802 | 134.6, 33.419 | 188.1, 33.246 | 237.6, 33.127 | 326.5, 35.315 |
| 8 | 75.0, 32.920 | 137.3, 33.083 | 198.8, 33.417 | 256.2, 33.313 | 355.7, 36.078 |
| 9 | 74.4, 32.680 | 142.8, 33.469 | 190.1, 33.677 | 257.5, 33.781 | 345.1, 36.384 |
| 10 | 75.6, 33.121 | 137.3, 33.469 | 183.3, 33.594 | 245.8, 34.123 | 353.5, 35.776 |

Straight lines were put through the runs at 300, 500, 700 and 900 K. They take the two coldest runs, and further ones for as long as the framework stands, no element diffuses and the relaxed frame stays within 3 meV per atom of the coldest's (below). A line's slope is Σ (T − T̄) y / Σ (T − T̄)², where T is the temperature found and Σ (T − T̄)² = 184217 K². With y = ln V, the volume's expansion is 9.480/184217 = 51 ± 15 × 10⁻⁶/K. The same for a, b and c gives 16 ± 7, 19 ± 8 and 13 ± 16 × 10⁻⁶/K. With y the enthalpy in meV, the heat capacity is 52035/184217 = 0.2825 meV/K per atom, or 3.28 ± 0.13 k. The errors are from the blocks' errors, or from the points' scatter about the line where that is larger. These are means over that range with classical nuclei, and a classical harmonic crystal has exactly 3 k.

### Whether it survives

The last frame of each run was relaxed at 0 K, cell and all. A crystal that only vibrated returns to its starting energy, one that gathered defects ends above it, and an end below it is a lower structure or distortion that this box can hold. The framework counts as standing if the order's mean over the atoms is over 0.2 and some element's is over 0.3.

| T (K) | V order | Sr order | Po order | Mean order | Relaxed energy (meV/atom) | Relaxed V (Å³/atom) | Atoms off their sites |
| --- | --- | --- | --- | --- | --- | --- | --- |
| 300 | 0.98 | 0.95 | 0.96 | 0.96 | 0.0 | 32.374 | 0 |
| 500 | 0.96 | 0.91 | 0.93 | 0.93 | 0.0 | 32.371 | 0 |
| 700 | 0.94 | 0.87 | 0.88 | 0.89 | 0.0 | 32.373 | 0 |
| 900 | 0.90 | 0.84 | 0.82 | 0.84 | 0.0 | 32.379 | 0 |
| 1100 | 0.35 | 0.77 | 0.36 | 0.44 | 43.0 | 35.774 | 23 V, 1 Sr, 42 Po |

The framework stood for 25 ps at 300, 500, 700, 900 and 1100 K. Relaxed at 0 K, the last frame from 300, 500, 700 and 900 K returned to the starting structure. That from 1100 K ended 43.0 meV per atom above the starting structure, with 66 atoms more than 0.7 Å from any starting site of their element. V changed place at 1100 K without travelling far, whether by hops, by groups that turn or by a part that slid. Po changed place at 1100 K without travelling far, whether by hops, by groups that turn or by a part that slid.

### Thermal motion

The atoms' paths were followed over the last 20 ps of each run.

The mean squared displacement of V, in Å²:

| Time (ps) | 300 K | 500 K | 700 K | 900 K | 1100 K |
| --- | --- | --- | --- | --- | --- |
| 0.05 | 0.026 | 0.052 | 0.065 | 0.088 | 0.113 |
| 0.10 | 0.039 | 0.083 | 0.114 | 0.163 | 0.235 |
| 0.15 | 0.031 | 0.069 | 0.108 | 0.156 | 0.268 |
| 0.20 | 0.048 | 0.098 | 0.147 | 0.199 | 0.331 |
| 0.31 | 0.060 | 0.128 | 0.205 | 0.289 | 0.486 |
| 0.51 | 0.050 | 0.111 | 0.197 | 0.273 | 0.641 |
| 0.82 | 0.051 | 0.109 | 0.181 | 0.244 | 0.764 |
| 1.27 | 0.047 | 0.121 | 0.175 | 0.282 | 0.938 |
| 1.99 | 0.042 | 0.115 | 0.174 | 0.277 | 1.182 |
| 3.01 | 0.047 | 0.108 | 0.176 | 0.251 | 1.380 |
| 3.98 | 0.043 | 0.095 | 0.163 | 0.222 | 1.641 |
| 5.00 | 0.047 | 0.124 | 0.186 | 0.275 | 2.010 |
| 6.02 | 0.048 | 0.108 | 0.155 | 0.260 | 2.322 |
| 6.99 | 0.039 | 0.093 | 0.166 | 0.243 | 2.519 |
| 8.01 | 0.047 | 0.099 | 0.184 | 0.216 | 2.726 |

The mean squared displacement of Sr, in Å²:

| Time (ps) | 300 K | 500 K | 700 K | 900 K | 1100 K |
| --- | --- | --- | --- | --- | --- |
| 0.05 | 0.024 | 0.032 | 0.045 | 0.063 | 0.080 |
| 0.10 | 0.075 | 0.106 | 0.148 | 0.207 | 0.262 |
| 0.15 | 0.121 | 0.174 | 0.244 | 0.347 | 0.442 |
| 0.20 | 0.140 | 0.209 | 0.298 | 0.432 | 0.555 |
| 0.31 | 0.139 | 0.212 | 0.316 | 0.475 | 0.618 |
| 0.51 | 0.171 | 0.262 | 0.404 | 0.572 | 0.741 |
| 0.82 | 0.104 | 0.195 | 0.315 | 0.471 | 0.667 |
| 1.27 | 0.160 | 0.311 | 0.348 | 0.598 | 0.724 |
| 1.99 | 0.124 | 0.280 | 0.366 | 0.619 | 0.793 |
| 3.01 | 0.120 | 0.210 | 0.287 | 0.506 | 0.684 |
| 3.98 | 0.126 | 0.211 | 0.302 | 0.444 | 0.690 |
| 5.00 | 0.136 | 0.300 | 0.362 | 0.596 | 0.762 |
| 6.02 | 0.138 | 0.245 | 0.310 | 0.633 | 0.775 |
| 6.99 | 0.108 | 0.169 | 0.279 | 0.505 | 0.673 |
| 8.01 | 0.144 | 0.257 | 0.399 | 0.468 | 0.730 |

The mean squared displacement of Po, in Å²:

| Time (ps) | 300 K | 500 K | 700 K | 900 K | 1100 K |
| --- | --- | --- | --- | --- | --- |
| 0.05 | 0.009 | 0.015 | 0.022 | 0.028 | 0.035 |
| 0.10 | 0.030 | 0.051 | 0.075 | 0.095 | 0.123 |
| 0.15 | 0.054 | 0.093 | 0.139 | 0.176 | 0.235 |
| 0.20 | 0.073 | 0.128 | 0.194 | 0.249 | 0.347 |
| 0.31 | 0.085 | 0.154 | 0.247 | 0.328 | 0.514 |
| 0.51 | 0.080 | 0.141 | 0.245 | 0.323 | 0.637 |
| 0.82 | 0.065 | 0.132 | 0.227 | 0.297 | 0.667 |
| 1.27 | 0.079 | 0.173 | 0.218 | 0.347 | 0.783 |
| 1.99 | 0.064 | 0.156 | 0.228 | 0.353 | 0.880 |
| 3.01 | 0.064 | 0.123 | 0.201 | 0.294 | 0.900 |
| 3.98 | 0.062 | 0.119 | 0.201 | 0.260 | 0.960 |
| 5.00 | 0.069 | 0.168 | 0.236 | 0.352 | 1.090 |
| 6.02 | 0.069 | 0.142 | 0.194 | 0.342 | 1.157 |
| 6.99 | 0.054 | 0.108 | 0.200 | 0.289 | 1.140 |
| 8.01 | 0.076 | 0.140 | 0.230 | 0.267 | 1.197 |

U is the variance of an atom's position along one direction, for the atoms that kept to one site, with their mean position over each picosecond within 1 Å of it, and B = 8π²U is the thermal factor that diffraction would measure. Their errors are from the scatter among copies of one site, and from how far the run was off its temperature, and are doubled, since the copies don't move independently. The counts and the furthest move compare an atom's mean position in the last picosecond with that in the first, so they leave out vibration and fast turning. D is a sixth of the slope of the mean squared displacement, between a tenth and four tenths of the run. It is resolved if it's over three times its error, from resampling the atoms, and ten atoms went beyond 2 Å, or if it's over twice its error and five went beyond 6 Å. The element then diffuses if two went beyond 6 Å, and otherwise D is an upper limit. Short of that, it changes place if any atom went beyond 2 Å, and strays if over a quarter of its atoms didn't keep to one site. Otherwise it vibrates, off its site if half its atoms ended over 0.5 Å from any.

| T (K) | Element | Atoms | Kept one site | Median from a site (Å) | U (Å²) | B (Å²) | Over 2 Å | Over 6 Å | Furthest (Å) | D (cm²/s) | Verdict |
| --- | --- | --- | --- | --- | --- | --- | --- | --- | --- | --- | --- |
| 300 | V | 24 | 24 | 0.03 | 0.0080 ± 0.0004 | 0.63 ± 0.03 | 0 | 0 | 0.1 | not resolved | vibrates |
| 300 | Sr | 24 | 24 | 0.06 | 0.0228 ± 0.0009 | 1.80 ± 0.07 | 0 | 0 | 0.2 | not resolved | vibrates |
| 300 | Po | 72 | 72 | 0.04 | 0.0117 ± 0.0003 | 0.92 ± 0.03 | 0 | 0 | 0.2 | not resolved | vibrates |
| 500 | V | 24 | 24 | 0.11 | 0.0182 ± 0.0007 | 1.44 ± 0.05 | 0 | 0 | 0.2 | not resolved | vibrates |
| 500 | Sr | 24 | 24 | 0.26 | 0.0423 ± 0.0013 | 3.34 ± 0.11 | 0 | 0 | 0.5 | not resolved | vibrates |
| 500 | Po | 72 | 72 | 0.14 | 0.0239 ± 0.0005 | 1.88 ± 0.04 | 0 | 0 | 0.4 | not resolved | vibrates |
| 700 | V | 24 | 24 | 0.10 | 0.0285 ± 0.0015 | 2.25 ± 0.12 | 0 | 0 | 0.2 | not resolved | vibrates |
| 700 | Sr | 24 | 24 | 0.19 | 0.0563 ± 0.0026 | 4.45 ± 0.20 | 0 | 0 | 0.4 | not resolved | vibrates |
| 700 | Po | 72 | 72 | 0.13 | 0.0357 ± 0.0014 | 2.82 ± 0.11 | 0 | 0 | 0.4 | not resolved | vibrates |
| 900 | V | 24 | 24 | 0.17 | 0.0419 ± 0.0032 | 3.31 ± 0.25 | 0 | 0 | 0.3 | not resolved | vibrates |
| 900 | Sr | 24 | 24 | 0.29 | 0.0885 ± 0.0060 | 6.99 ± 0.47 | 0 | 0 | 0.4 | not resolved | vibrates |
| 900 | Po | 72 | 72 | 0.19 | 0.0512 ± 0.0033 | 4.04 ± 0.26 | 0 | 0 | 0.4 | not resolved | vibrates |
| 1100 | V | 24 | 2 | 1.34 | none | none | 10 | 0 | 4.5 | at most 4.51e-6 ± 1.30e-6 | changes place |
| 1100 | Sr | 24 | 21 | 0.37 | 0.1186 ± 0.0071 | 9.37 ± 0.56 | 0 | 0 | 0.9 | not resolved | vibrates |
| 1100 | Po | 72 | 38 | 0.71 | 0.1086 ± 0.0065 | 8.57 ± 0.51 | 11 | 0 | 3.8 | at most 9.68e-7 ± 2.16e-7 | changes place |

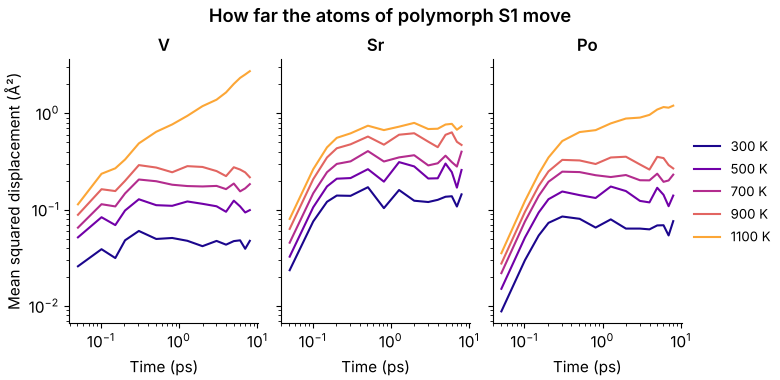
Each element's mean squared displacement against time in polymorph S1, with no defects put in. A level line is bounded motion, such as vibration or a group's turning, and one that keeps rising is hopping, diffusion or the sliding of layers or chains.

### Radial distributions

g(r) is the density of one element's atoms at a distance r from another's, over their mean density. It was gathered in the mean cell in steps of 0.05 Å, and is printed in steps of 0.1 Å from the first that isn't empty.

At 300 K:

| r (Å) | V–V | V–Sr | V–Po | Sr–Sr | Sr–Po | Po–Po |
| --- | --- | --- | --- | --- | --- | --- |
| 2.55 | 0 | 0 | 0.62 | 0 | 0 | 0 |
| 2.65 | 0 | 0 | 7.10 | 0 | 0 | 0 |
| 2.75 | 0.23 | 0 | 12.64 | 0 | 0 | 0 |
| 2.85 | 1.28 | 0 | 7.44 | 0 | 0 | 0 |
| 2.95 | 6.24 | 0 | 3.73 | 0 | 0 | 0 |
| 3.05 | 11.06 | 0 | 1.56 | 0 | 0.07 | 0 |
| 3.15 | 6.87 | 0 | 0.43 | 0 | 0.84 | 0.01 |
| 3.25 | 3.56 | 0 | 0.06 | 0 | 3.50 | 0.07 |
| 3.35 | 4.54 | 0 | 0 | 0 | 5.37 | 0.78 |
| 3.45 | 5.87 | 0 | 0 | 0 | 4.19 | 1.92 |
| 3.55 | 5.17 | 0 | 0 | 0 | 2.62 | 2.55 |
| 3.65 | 3.22 | 0 | 0 | 0 | 1.40 | 2.52 |
| 3.75 | 1.06 | 0 | 0 | 0 | 0.87 | 3.03 |
| 3.85 | 0.27 | 0 | 0 | 0 | 0.91 | 2.92 |
| 3.95 | 0.06 | 0 | 0 | 0 | 1.24 | 1.66 |
| 4.05 | 0 | 0 | 0.02 | 0 | 1.52 | 1.40 |
| 4.15 | 0.03 | 0 | 0.23 | 0 | 1.61 | 1.80 |
| 4.25 | 0.14 | 0 | 1.20 | 0.02 | 1.24 | 1.66 |
| 4.35 | 1.35 | 0 | 2.28 | 0.14 | 0.71 | 1.23 |
| 4.45 | 4.10 | 0 | 2.81 | 1.01 | 0.26 | 1.04 |
| 4.55 | 4.50 | 0 | 2.33 | 2.52 | 0.10 | 0.89 |
| 4.65 | 2.55 | 0 | 1.33 | 5.60 | 0.03 | 0.96 |
| 4.75 | 0.16 | 0 | 0.59 | 8.21 | 0 | 1.30 |
| 4.85 | 0.02 | 0 | 0.12 | 9.84 | 0.01 | 1.14 |
| 4.95 | 0 | 0.08 | 0.04 | 7.61 | 0.04 | 0.78 |
| 5.05 | 0 | 0.19 | 0.07 | 5.57 | 0.09 | 0.41 |
| 5.15 | 0 | 0.34 | 0.26 | 2.36 | 0.23 | 0.20 |
| 5.25 | 0 | 0.58 | 0.58 | 1.03 | 0.42 | 0.28 |
| 5.35 | 0 | 0.82 | 0.90 | 0.40 | 0.55 | 0.81 |
| 5.45 | 0.07 | 0.90 | 1.78 | 0.09 | 0.71 | 1.31 |
| 5.55 | 0.38 | 1.11 | 3.50 | 0.03 | 0.71 | 1.28 |
| 5.65 | 0.94 | 1.29 | 4.03 | 0 | 0.70 | 0.67 |
| 5.75 | 2.10 | 1.33 | 2.52 | 0 | 0.91 | 0.29 |
| 5.85 | 2.44 | 0.99 | 1.11 | 0 | 1.12 | 0.11 |
| 5.95 | 1.28 | 0.53 | 0.37 | 0 | 1.21 | 0.20 |

At 500 K:

| r (Å) | V–V | V–Sr | V–Po | Sr–Sr | Sr–Po | Po–Po |
| --- | --- | --- | --- | --- | --- | --- |
| 2.45 | 0 | 0 | 0.01 | 0 | 0 | 0 |
| 2.55 | 0.07 | 0 | 1.65 | 0 | 0 | 0 |
| 2.65 | 0.32 | 0 | 7.35 | 0 | 0 | 0 |
| 2.75 | 1.22 | 0 | 9.83 | 0 | 0 | 0 |
| 2.85 | 3.37 | 0 | 7.40 | 0 | 0 | 0 |
| 2.95 | 6.12 | 0 | 4.11 | 0 | 0 | 0 |
| 3.05 | 8.01 | 0 | 1.97 | 0 | 0.07 | 0 |
| 3.15 | 6.68 | 0 | 0.98 | 0 | 0.98 | 0.09 |
| 3.25 | 5.38 | 0 | 0.33 | 0 | 3.16 | 0.35 |
| 3.35 | 5.31 | 0 | 0.08 | 0 | 4.63 | 0.88 |
| 3.45 | 4.55 | 0 | 0.04 | 0 | 4.42 | 1.77 |
| 3.55 | 3.45 | 0 | 0.01 | 0 | 2.92 | 2.38 |
| 3.65 | 3.00 | 0 | 0.01 | 0 | 1.80 | 2.44 |
| 3.75 | 1.59 | 0 | 0.01 | 0 | 1.25 | 2.81 |
| 3.85 | 0.87 | 0 | 0.01 | 0 | 0.92 | 2.48 |
| 3.95 | 0.34 | 0 | 0.03 | 0 | 0.90 | 2.03 |
| 4.05 | 0.25 | 0 | 0.18 | 0 | 1.14 | 1.72 |
| 4.15 | 0.28 | 0 | 0.56 | 0.03 | 1.02 | 1.39 |
| 4.25 | 0.29 | 0 | 1.25 | 0.10 | 1.26 | 1.33 |
| 4.35 | 1.33 | 0 | 1.95 | 0.33 | 0.77 | 1.35 |
| 4.45 | 2.53 | 0 | 2.16 | 1.23 | 0.51 | 1.14 |
| 4.55 | 3.24 | 0 | 1.97 | 2.95 | 0.36 | 1.14 |
| 4.65 | 3.00 | 0.02 | 1.56 | 4.88 | 0.23 | 1.11 |
| 4.75 | 1.38 | 0.02 | 0.79 | 7.45 | 0.12 | 1.08 |
| 4.85 | 0.51 | 0.02 | 0.41 | 8.05 | 0.05 | 1.07 |
| 4.95 | 0.24 | 0.06 | 0.15 | 7.88 | 0.07 | 0.88 |
| 5.05 | 0.04 | 0.23 | 0.19 | 5.17 | 0.13 | 0.62 |
| 5.15 | 0 | 0.29 | 0.28 | 3.32 | 0.22 | 0.42 |
| 5.25 | 0 | 0.44 | 0.59 | 2.13 | 0.38 | 0.49 |
| 5.35 | 0.09 | 0.67 | 1.22 | 0.78 | 0.51 | 0.69 |
| 5.45 | 0.45 | 0.84 | 1.98 | 0.28 | 0.62 | 1.05 |
| 5.55 | 0.70 | 0.97 | 2.89 | 0.13 | 0.65 | 0.96 |
| 5.65 | 1.21 | 1.14 | 2.97 | 0.06 | 0.79 | 0.76 |
| 5.75 | 1.65 | 1.15 | 2.46 | 0 | 0.88 | 0.51 |
| 5.85 | 1.30 | 0.88 | 1.56 | 0 | 1.26 | 0.39 |
| 5.95 | 1.44 | 1.02 | 0.83 | 0 | 1.11 | 0.56 |

At 700 K:

| r (Å) | V–V | V–Sr | V–Po | Sr–Sr | Sr–Po | Po–Po |
| --- | --- | --- | --- | --- | --- | --- |
| 2.25 | 0.09 | 0 | 0 | 0 | 0 | 0 |
| 2.35 | 0 | 0 | 0 | 0 | 0 | 0 |
| 2.45 | 0.30 | 0 | 0.12 | 0 | 0 | 0 |
| 2.55 | 0.47 | 0 | 2.03 | 0 | 0 | 0 |
| 2.65 | 0.94 | 0 | 6.95 | 0 | 0 | 0 |
| 2.75 | 1.82 | 0 | 8.93 | 0 | 0 | 0 |
| 2.85 | 3.50 | 0 | 7.39 | 0 | 0.01 | 0 |
| 2.95 | 6.51 | 0 | 4.21 | 0 | 0.05 | 0 |
| 3.05 | 6.17 | 0 | 2.24 | 0 | 0.33 | 0.01 |
| 3.15 | 6.57 | 0 | 1.07 | 0 | 1.34 | 0.12 |
| 3.25 | 4.83 | 0 | 0.50 | 0 | 3.15 | 0.35 |
| 3.35 | 5.02 | 0 | 0.21 | 0 | 3.74 | 1.01 |
| 3.45 | 4.47 | 0 | 0.06 | 0 | 4.09 | 1.69 |
| 3.55 | 3.79 | 0 | 0.06 | 0 | 3.04 | 2.26 |
| 3.65 | 2.42 | 0 | 0.01 | 0 | 1.96 | 2.40 |
| 3.75 | 1.97 | 0 | 0.02 | 0 | 1.41 | 2.75 |
| 3.85 | 1.15 | 0 | 0.03 | 0 | 1.06 | 2.43 |
| 3.95 | 0.69 | 0 | 0.11 | 0 | 1.02 | 2.14 |
| 4.05 | 0.24 | 0 | 0.30 | 0.03 | 1.09 | 1.71 |
| 4.15 | 0.21 | 0 | 0.73 | 0.05 | 1.05 | 1.47 |
| 4.25 | 0.47 | 0 | 1.14 | 0.39 | 0.79 | 1.41 |
| 4.35 | 1.22 | 0 | 1.67 | 0.71 | 0.80 | 1.23 |
| 4.45 | 2.02 | 0 | 1.86 | 2.02 | 0.61 | 1.09 |
| 4.55 | 3.23 | 0 | 1.83 | 3.49 | 0.46 | 1.30 |
| 4.65 | 2.39 | 0.02 | 1.46 | 5.34 | 0.32 | 1.12 |
| 4.75 | 1.76 | 0.02 | 1.00 | 5.83 | 0.15 | 0.97 |
| 4.85 | 0.84 | 0.12 | 0.51 | 6.68 | 0.16 | 0.96 |
| 4.95 | 0.40 | 0.08 | 0.32 | 6.77 | 0.13 | 0.81 |
| 5.05 | 0.21 | 0.17 | 0.29 | 5.34 | 0.18 | 0.70 |
| 5.15 | 0.12 | 0.31 | 0.44 | 3.50 | 0.25 | 0.55 |
| 5.25 | 0.08 | 0.53 | 0.71 | 2.35 | 0.33 | 0.59 |
| 5.35 | 0.19 | 0.66 | 1.28 | 1.42 | 0.43 | 0.77 |
| 5.45 | 0.34 | 1.02 | 2.00 | 0.66 | 0.54 | 0.86 |
| 5.55 | 0.58 | 0.77 | 2.49 | 0.28 | 0.68 | 0.89 |
| 5.65 | 0.98 | 0.92 | 2.71 | 0.10 | 0.86 | 0.74 |
| 5.75 | 1.58 | 1.03 | 2.22 | 0.03 | 1.02 | 0.59 |
| 5.85 | 1.43 | 0.93 | 1.56 | 0 | 1.11 | 0.51 |
| 5.95 | 1.22 | 0.75 | 0.95 | 0 | 1.03 | 0.59 |

At 900 K:

| r (Å) | V–V | V–Sr | V–Po | Sr–Sr | Sr–Po | Po–Po |
| --- | --- | --- | --- | --- | --- | --- |
| 2.05 | 0.10 | 0 | 0 | 0 | 0 | 0 |
| 2.15 | 0.29 | 0 | 0 | 0 | 0 | 0 |
| 2.25 | 0.18 | 0 | 0 | 0 | 0 | 0 |
| 2.35 | 0.33 | 0 | 0.01 | 0 | 0 | 0 |
| 2.45 | 1.48 | 0 | 0.32 | 0 | 0 | 0 |
| 2.55 | 0.62 | 0 | 2.57 | 0 | 0 | 0 |
| 2.65 | 1.66 | 0 | 6.51 | 0 | 0 | 0 |
| 2.75 | 2.91 | 0 | 7.75 | 0 | 0 | 0 |
| 2.85 | 3.48 | 0 | 6.54 | 0 | 0 | 0 |
| 2.95 | 5.39 | 0 | 4.39 | 0 | 0.14 | 0 |
| 3.05 | 5.54 | 0 | 2.40 | 0 | 0.57 | 0.04 |
| 3.15 | 5.68 | 0 | 1.53 | 0 | 1.83 | 0.13 |
| 3.25 | 4.69 | 0 | 0.68 | 0 | 2.77 | 0.55 |
| 3.35 | 4.65 | 0 | 0.40 | 0 | 3.61 | 0.98 |
| 3.45 | 3.48 | 0 | 0.18 | 0 | 3.38 | 1.45 |
| 3.55 | 2.71 | 0 | 0.16 | 0 | 2.72 | 2.05 |
| 3.65 | 2.63 | 0 | 0.11 | 0 | 2.11 | 2.56 |
| 3.75 | 1.95 | 0 | 0.06 | 0 | 1.74 | 2.57 |
| 3.85 | 1.40 | 0 | 0.10 | 0 | 1.31 | 2.39 |
| 3.95 | 1.07 | 0 | 0.24 | 0.03 | 1.10 | 2.22 |
| 4.05 | 1.05 | 0 | 0.41 | 0.11 | 1.07 | 1.81 |
| 4.15 | 0.99 | 0 | 0.77 | 0.29 | 0.99 | 1.48 |
| 4.25 | 0.85 | 0 | 1.11 | 0.99 | 0.77 | 1.27 |
| 4.35 | 1.31 | 0 | 1.40 | 1.09 | 0.65 | 1.33 |
| 4.45 | 1.77 | 0.01 | 1.49 | 2.08 | 0.59 | 1.23 |
| 4.55 | 1.87 | 0.01 | 1.44 | 3.58 | 0.47 | 1.17 |
| 4.65 | 1.73 | 0.05 | 1.32 | 4.16 | 0.36 | 1.12 |
| 4.75 | 1.68 | 0.02 | 1.07 | 5.46 | 0.28 | 1.01 |
| 4.85 | 1.40 | 0.09 | 0.80 | 5.59 | 0.26 | 0.86 |
| 4.95 | 0.79 | 0.13 | 0.62 | 5.67 | 0.23 | 0.81 |
| 5.05 | 0.60 | 0.21 | 0.59 | 4.83 | 0.31 | 0.72 |
| 5.15 | 0.41 | 0.40 | 0.59 | 4.04 | 0.31 | 0.67 |
| 5.25 | 0.29 | 0.44 | 0.91 | 2.58 | 0.32 | 0.73 |
| 5.35 | 0.19 | 0.62 | 1.31 | 1.72 | 0.44 | 0.69 |
| 5.45 | 0.48 | 0.98 | 1.78 | 1.23 | 0.60 | 0.83 |
| 5.55 | 0.77 | 0.93 | 2.00 | 0.86 | 0.74 | 0.79 |
| 5.65 | 0.76 | 1.00 | 2.15 | 0.35 | 0.83 | 0.71 |
| 5.75 | 1.06 | 0.93 | 2.01 | 0.15 | 0.86 | 0.63 |
| 5.85 | 0.97 | 1.15 | 1.68 | 0.09 | 1.02 | 0.66 |
| 5.95 | 0.92 | 1.03 | 1.33 | 0.01 | 1.04 | 0.68 |

At 1100 K:

| r (Å) | V–V | V–Sr | V–Po | Sr–Sr | Sr–Po | Po–Po |
| --- | --- | --- | --- | --- | --- | --- |
| 1.85 | 0.14 | 0 | 0 | 0 | 0 | 0 |
| 1.95 | 0.49 | 0 | 0 | 0 | 0 | 0 |
| 2.05 | 1.64 | 0 | 0 | 0 | 0 | 0 |
| 2.15 | 3.82 | 0 | 0 | 0 | 0 | 0 |
| 2.25 | 4.60 | 0 | 0 | 0 | 0 | 0 |
| 2.35 | 6.95 | 0 | 0.01 | 0 | 0 | 0 |
| 2.45 | 5.90 | 0 | 0.45 | 0 | 0 | 0 |
| 2.55 | 5.48 | 0 | 1.96 | 0 | 0 | 0 |
| 2.65 | 5.55 | 0 | 4.29 | 0 | 0 | 0 |
| 2.75 | 4.33 | 0 | 6.34 | 0 | 0.01 | 0.02 |
| 2.85 | 4.03 | 0 | 4.95 | 0 | 0.06 | 0.08 |
| 2.95 | 3.82 | 0 | 4.02 | 0 | 0.27 | 0.19 |
| 3.05 | 3.50 | 0 | 3.05 | 0 | 0.89 | 0.37 |
| 3.15 | 2.44 | 0 | 1.81 | 0 | 2.15 | 0.59 |
| 3.25 | 2.35 | 0 | 1.20 | 0 | 2.70 | 0.84 |
| 3.35 | 2.63 | 0 | 0.95 | 0 | 3.45 | 1.17 |
| 3.45 | 2.05 | 0 | 0.57 | 0 | 3.07 | 1.34 |
| 3.55 | 1.52 | 0 | 0.44 | 0 | 2.87 | 1.60 |
| 3.65 | 1.12 | 0.02 | 0.39 | 0 | 2.19 | 1.67 |
| 3.75 | 0.93 | 0.02 | 0.42 | 0.10 | 1.81 | 1.83 |
| 3.85 | 0.76 | 0 | 0.55 | 0.16 | 1.54 | 1.74 |
| 3.95 | 0.75 | 0 | 0.54 | 0.15 | 1.18 | 1.61 |
| 4.05 | 0.86 | 0.01 | 0.70 | 0.45 | 1.00 | 1.56 |
| 4.15 | 1.22 | 0.04 | 0.89 | 0.51 | 0.92 | 1.59 |
| 4.25 | 1.48 | 0.03 | 0.79 | 0.78 | 0.73 | 1.38 |
| 4.35 | 1.48 | 0.02 | 1.05 | 1.63 | 0.61 | 1.34 |
| 4.45 | 1.23 | 0.09 | 0.99 | 2.00 | 0.56 | 1.32 |
| 4.55 | 1.65 | 0.08 | 1.02 | 3.12 | 0.57 | 1.34 |
| 4.65 | 1.19 | 0.11 | 1.06 | 3.56 | 0.47 | 1.33 |
| 4.75 | 1.64 | 0.09 | 1.15 | 4.49 | 0.36 | 1.18 |
| 4.85 | 1.37 | 0.33 | 1.09 | 4.55 | 0.36 | 1.16 |
| 4.95 | 1.30 | 0.13 | 1.20 | 4.75 | 0.33 | 1.01 |
| 5.05 | 1.12 | 0.28 | 1.30 | 4.49 | 0.37 | 0.91 |
| 5.15 | 1.32 | 0.31 | 1.37 | 3.49 | 0.41 | 0.98 |
| 5.25 | 1.36 | 0.48 | 1.29 | 2.95 | 0.44 | 0.84 |
| 5.35 | 1.23 | 0.53 | 1.25 | 2.27 | 0.47 | 0.76 |
| 5.45 | 1.09 | 0.72 | 1.21 | 1.66 | 0.59 | 0.76 |
| 5.55 | 0.99 | 0.68 | 1.26 | 1.30 | 0.59 | 0.75 |
| 5.65 | 1.01 | 0.85 | 1.16 | 0.79 | 0.75 | 0.79 |
| 5.75 | 1.05 | 0.81 | 1.11 | 0.69 | 0.84 | 0.78 |
| 5.85 | 1.07 | 1.02 | 1.14 | 0.48 | 0.91 | 0.71 |
| 5.95 | 0.77 | 1.21 | 1.20 | 0.41 | 0.93 | 0.76 |

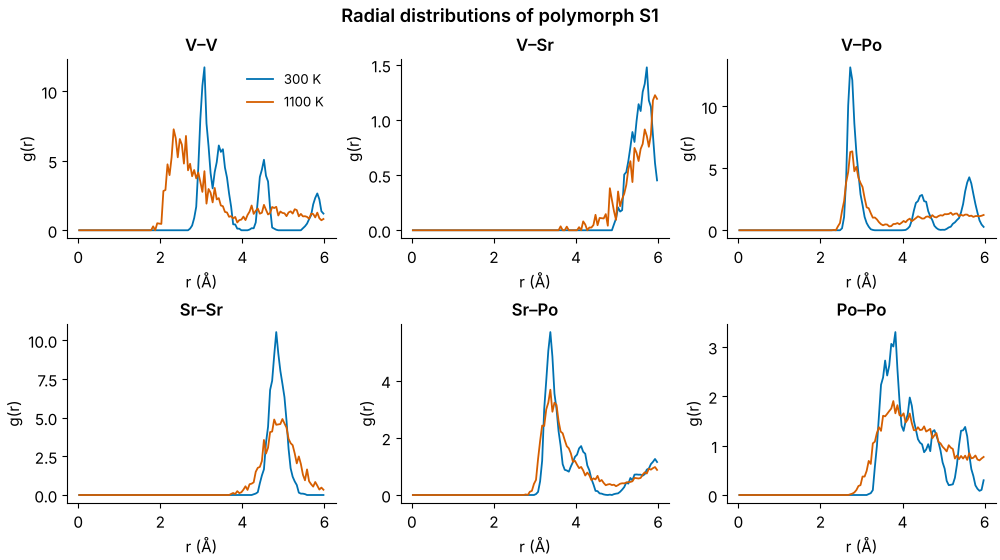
The radial distribution of each pair of elements in polymorph S1, at 300 and 1100 K.

The number of neighbours is the integral of 4πr²ρ g(r) out to the minimum after the first peak, on the finer steps. A peak under 0.8 doesn't count, and a pair is left out unless g(r), smoothed, then falls to under 1 and under 0.6 of the peak within the range gathered.

| T (K) | Pair | Peak (Å) | Height | Minimum (Å) | Of the second round the first | Of the first round the second |
| --- | --- | --- | --- | --- | --- | --- |
| 500 | V–V | 3.08 | 8.2 | 4.15 | 4.00 | 4.00 |
| 700 | V–V | 3.08 | 7.2 | 4.15 | 4.00 | 4.00 |
| 900 | V–V | 3.08 | 6.9 | 4.20 | 4.04 | 4.04 |
| 1100 | V–V | 2.33 | 7.3 | 3.90 | 3.50 | 3.50 |
| 300 | V–Po | 2.73 | 13.2 | 3.45 | 6.00 | 2.00 |
| 500 | V–Po | 2.78 | 10.0 | 3.80 | 6.00 | 2.00 |
| 700 | V–Po | 2.73 | 9.4 | 3.70 | 5.99 | 2.00 |
| 900 | V–Po | 2.78 | 7.8 | 3.80 | 6.00 | 2.00 |
| 1100 | V–Po | 2.78 | 6.4 | 3.70 | 5.48 | 1.83 |
| 300 | Sr–Sr | 4.83 | 10.5 | 5.70 | 8.00 | 8.00 |
| 500 | Sr–Sr | 4.88 | 8.4 | 5.85 | 8.00 | 8.00 |
| 300 | Sr–Po | 3.38 | 5.7 | 3.80 | 5.04 | 1.68 |
| 500 | Sr–Po | 3.38 | 4.9 | 4.90 | 7.99 | 2.66 |
| 700 | Sr–Po | 3.43 | 4.6 | 4.95 | 8.05 | 2.68 |
| 900 | Sr–Po | 3.43 | 3.7 | 4.95 | 8.08 | 2.69 |
| 1100 | Sr–Po | 3.38 | 3.7 | 5.00 | 8.20 | 2.73 |
| 300 | Po–Po | 3.83 | 3.3 | 5.20 | 10.73 | 10.73 |
| 500 | Po–Po | 3.78 | 2.9 | 5.20 | 10.73 | 10.73 |
| 700 | Po–Po | 3.78 | 2.8 | 5.25 | 10.86 | 10.86 |
| 900 | Po–Po | 3.78 | 2.7 | 5.80 | 13.54 | 13.54 |

### Vibrational spectra

Each element's spectrum is the power of the Fourier transform of its velocities, in overlapping windows of 4 ps, with the frequencies corrected for the time step. For comparison the 360 harmonic modes of the same box were found at 0 K by finite displacements, up to 8.2 THz, and none is imaginary beyond 0.3i THz. The difference between the two is from expansion and anharmonic motion.

The spectrum of V in 1/THz, smoothed by a Gaussian of σ = 0.15 THz, up to 9.4 THz and without the empty rows:

| THz | Harmonic | 300 K | 500 K | 700 K | 900 K | 1100 K |
| --- | --- | --- | --- | --- | --- | --- |
| 0.12 | 0.007 | 0.001 | 0.003 | 0.003 | 0.004 | 0.025 |
| 0.38 | 0.005 | 0.004 | 0.006 | 0.008 | 0.009 | 0.034 |
| 0.62 | 0.006 | 0.008 | 0.008 | 0.016 | 0.018 | 0.048 |
| 0.88 | 0.014 | 0.017 | 0.016 | 0.028 | 0.038 | 0.062 |
| 1.12 | 0.025 | 0.031 | 0.034 | 0.042 | 0.061 | 0.070 |
| 1.38 | 0.044 | 0.046 | 0.057 | 0.061 | 0.077 | 0.073 |
| 1.62 | 0.060 | 0.053 | 0.063 | 0.084 | 0.087 | 0.073 |
| 1.88 | 0.050 | 0.057 | 0.059 | 0.082 | 0.078 | 0.068 |
| 2.12 | 0.045 | 0.060 | 0.050 | 0.056 | 0.052 | 0.064 |
| 2.38 | 0.040 | 0.046 | 0.037 | 0.037 | 0.040 | 0.066 |
| 2.62 | 0.029 | 0.030 | 0.033 | 0.032 | 0.038 | 0.068 |
| 2.88 | 0.023 | 0.023 | 0.032 | 0.027 | 0.033 | 0.068 |
| 3.12 | 0.018 | 0.016 | 0.022 | 0.022 | 0.030 | 0.080 |
| 3.38 | 0.007 | 0.010 | 0.014 | 0.022 | 0.036 | 0.100 |
| 3.62 | 0.003 | 0.007 | 0.015 | 0.023 | 0.047 | 0.121 |
| 3.88 | 0.000 | 0.008 | 0.018 | 0.029 | 0.064 | 0.148 |
| 4.12 | 0.000 | 0.011 | 0.025 | 0.042 | 0.085 | 0.173 |
| 4.38 | 0.000 | 0.017 | 0.043 | 0.062 | 0.118 | 0.183 |
| 4.62 | 0.000 | 0.033 | 0.084 | 0.112 | 0.181 | 0.184 |
| 4.88 | 0.000 | 0.086 | 0.176 | 0.212 | 0.281 | 0.186 |
| 5.12 | 0.037 | 0.228 | 0.368 | 0.307 | 0.350 | 0.180 |
| 5.38 | 0.333 | 0.422 | 0.454 | 0.317 | 0.324 | 0.181 |
| 5.62 | 0.627 | 0.450 | 0.345 | 0.261 | 0.263 | 0.181 |
| 5.88 | 0.294 | 0.314 | 0.237 | 0.219 | 0.223 | 0.179 |
| 6.12 | 0.206 | 0.193 | 0.181 | 0.223 | 0.195 | 0.183 |
| 6.38 | 0.151 | 0.130 | 0.195 | 0.235 | 0.182 | 0.180 |
| 6.62 | 0.211 | 0.156 | 0.249 | 0.262 | 0.176 | 0.168 |
| 6.88 | 0.075 | 0.278 | 0.262 | 0.264 | 0.169 | 0.147 |
| 7.12 | 0.122 | 0.325 | 0.221 | 0.216 | 0.156 | 0.125 |
| 7.38 | 0.419 | 0.263 | 0.176 | 0.171 | 0.142 | 0.114 |
| 7.62 | 0.499 | 0.223 | 0.147 | 0.144 | 0.118 | 0.094 |
| 7.88 | 0.325 | 0.182 | 0.113 | 0.113 | 0.079 | 0.067 |
| 8.12 | 0.272 | 0.115 | 0.077 | 0.074 | 0.049 | 0.051 |
| 8.38 | 0.046 | 0.058 | 0.048 | 0.046 | 0.034 | 0.042 |
| 8.62 | 0.001 | 0.027 | 0.030 | 0.029 | 0.027 | 0.034 |
| 8.88 | 0.000 | 0.014 | 0.019 | 0.021 | 0.022 | 0.028 |
| 9.12 | 0.000 | 0.011 | 0.013 | 0.016 | 0.018 | 0.022 |
| 9.38 | 0.000 | 0.008 | 0.010 | 0.013 | 0.014 | 0.018 |

The spectrum of Sr in 1/THz, smoothed by a Gaussian of σ = 0.15 THz, up to 9.4 THz and without the empty rows:

| THz | Harmonic | 300 K | 500 K | 700 K | 900 K | 1100 K |
| --- | --- | --- | --- | --- | --- | --- |
| 0.12 | 0.019 | 0.003 | 0.015 | 0.013 | 0.016 | 0.015 |
| 0.38 | 0.017 | 0.015 | 0.025 | 0.032 | 0.034 | 0.035 |
| 0.62 | 0.049 | 0.049 | 0.053 | 0.085 | 0.089 | 0.082 |
| 0.88 | 0.191 | 0.126 | 0.139 | 0.165 | 0.170 | 0.152 |
| 1.12 | 0.251 | 0.186 | 0.194 | 0.182 | 0.204 | 0.193 |
| 1.38 | 0.133 | 0.160 | 0.159 | 0.158 | 0.192 | 0.196 |
| 1.62 | 0.073 | 0.110 | 0.124 | 0.157 | 0.180 | 0.204 |
| 1.88 | 0.093 | 0.106 | 0.149 | 0.175 | 0.201 | 0.237 |
| 2.12 | 0.137 | 0.187 | 0.267 | 0.278 | 0.330 | 0.317 |
| 2.38 | 0.253 | 0.479 | 0.528 | 0.494 | 0.516 | 0.387 |
| 2.62 | 0.763 | 0.656 | 0.624 | 0.538 | 0.467 | 0.382 |
| 2.88 | 0.684 | 0.385 | 0.365 | 0.335 | 0.279 | 0.365 |
| 3.12 | 0.194 | 0.114 | 0.171 | 0.249 | 0.268 | 0.363 |
| 3.38 | 0.032 | 0.189 | 0.264 | 0.344 | 0.326 | 0.316 |
| 3.62 | 0.211 | 0.444 | 0.361 | 0.319 | 0.260 | 0.221 |
| 3.88 | 0.515 | 0.440 | 0.265 | 0.172 | 0.143 | 0.145 |
| 4.12 | 0.328 | 0.198 | 0.120 | 0.088 | 0.085 | 0.103 |
| 4.38 | 0.046 | 0.061 | 0.054 | 0.057 | 0.059 | 0.070 |
| 4.62 | 0.001 | 0.025 | 0.034 | 0.038 | 0.043 | 0.049 |
| 4.88 | 0.000 | 0.013 | 0.021 | 0.029 | 0.034 | 0.036 |
| 5.12 | 0.000 | 0.010 | 0.015 | 0.025 | 0.027 | 0.026 |
| 5.38 | 0.000 | 0.010 | 0.012 | 0.019 | 0.020 | 0.021 |
| 5.62 | 0.000 | 0.009 | 0.010 | 0.012 | 0.013 | 0.017 |
| 5.88 | 0.000 | 0.006 | 0.006 | 0.008 | 0.009 | 0.013 |
| 6.12 | 0.000 | 0.003 | 0.004 | 0.005 | 0.006 | 0.010 |
| 6.38 | 0.000 | 0.002 | 0.003 | 0.004 | 0.004 | 0.008 |
| 6.62 | 0.000 | 0.001 | 0.002 | 0.003 | 0.003 | 0.006 |
| 6.88 | 0.000 | 0.001 | 0.001 | 0.002 | 0.003 | 0.004 |
| 7.12 | 0.000 | 0.000 | 0.001 | 0.001 | 0.002 | 0.003 |
| 7.38 | 0.000 | 0.001 | 0.001 | 0.001 | 0.002 | 0.003 |
| 7.62 | 0.000 | 0.001 | 0.001 | 0.001 | 0.001 | 0.002 |
| 7.88 | 0.000 | 0.000 | 0.001 | 0.001 | 0.001 | 0.002 |
| 8.12 | 0.000 | 0.000 | 0.000 | 0.000 | 0.001 | 0.001 |
| 8.38 | 0.000 | 0.000 | 0.000 | 0.000 | 0.000 | 0.001 |
| 8.62 | 0.000 | 0.000 | 0.000 | 0.000 | 0.000 | 0.001 |
| 8.88 | 0.000 | 0.000 | 0.000 | 0.000 | 0.000 | 0.001 |
| 9.12 | 0.000 | 0.000 | 0.000 | 0.000 | 0.000 | 0.001 |

The spectrum of Po in 1/THz, smoothed by a Gaussian of σ = 0.15 THz, up to 9.4 THz and without the empty rows:

| THz | Harmonic | 300 K | 500 K | 700 K | 900 K | 1100 K |
| --- | --- | --- | --- | --- | --- | --- |
| 0.12 | 0.035 | 0.006 | 0.020 | 0.020 | 0.024 | 0.084 |
| 0.38 | 0.026 | 0.025 | 0.037 | 0.047 | 0.051 | 0.144 |
| 0.62 | 0.058 | 0.072 | 0.066 | 0.113 | 0.121 | 0.246 |
| 0.88 | 0.191 | 0.178 | 0.161 | 0.219 | 0.235 | 0.376 |
| 1.12 | 0.284 | 0.285 | 0.282 | 0.290 | 0.334 | 0.448 |
| 1.38 | 0.268 | 0.324 | 0.361 | 0.365 | 0.418 | 0.455 |
| 1.62 | 0.314 | 0.356 | 0.423 | 0.504 | 0.511 | 0.433 |
| 1.88 | 0.427 | 0.429 | 0.478 | 0.541 | 0.499 | 0.387 |
| 2.12 | 0.490 | 0.481 | 0.450 | 0.426 | 0.396 | 0.330 |
| 2.38 | 0.400 | 0.464 | 0.405 | 0.361 | 0.339 | 0.257 |
| 2.62 | 0.461 | 0.410 | 0.388 | 0.324 | 0.284 | 0.185 |
| 2.88 | 0.380 | 0.302 | 0.302 | 0.229 | 0.208 | 0.137 |
| 3.12 | 0.214 | 0.199 | 0.189 | 0.158 | 0.150 | 0.106 |
| 3.38 | 0.151 | 0.143 | 0.116 | 0.112 | 0.099 | 0.076 |
| 3.62 | 0.085 | 0.091 | 0.068 | 0.060 | 0.056 | 0.052 |
| 3.88 | 0.045 | 0.046 | 0.032 | 0.027 | 0.031 | 0.038 |
| 4.12 | 0.018 | 0.018 | 0.016 | 0.017 | 0.022 | 0.030 |
| 4.38 | 0.002 | 0.008 | 0.011 | 0.013 | 0.019 | 0.024 |
| 4.62 | 0.000 | 0.006 | 0.011 | 0.013 | 0.019 | 0.020 |
| 4.88 | 0.000 | 0.007 | 0.014 | 0.015 | 0.022 | 0.017 |
| 5.12 | 0.002 | 0.014 | 0.024 | 0.019 | 0.025 | 0.015 |
| 5.38 | 0.018 | 0.023 | 0.028 | 0.018 | 0.023 | 0.013 |
| 5.62 | 0.029 | 0.023 | 0.020 | 0.014 | 0.017 | 0.011 |
| 5.88 | 0.012 | 0.014 | 0.012 | 0.011 | 0.012 | 0.010 |
| 6.12 | 0.006 | 0.008 | 0.008 | 0.009 | 0.010 | 0.010 |
| 6.38 | 0.004 | 0.004 | 0.007 | 0.008 | 0.009 | 0.009 |
| 6.62 | 0.005 | 0.004 | 0.009 | 0.009 | 0.008 | 0.008 |
| 6.88 | 0.002 | 0.007 | 0.010 | 0.010 | 0.008 | 0.007 |
| 7.12 | 0.002 | 0.008 | 0.009 | 0.008 | 0.007 | 0.006 |
| 7.38 | 0.009 | 0.008 | 0.008 | 0.007 | 0.007 | 0.005 |
| 7.62 | 0.011 | 0.008 | 0.007 | 0.006 | 0.005 | 0.004 |
| 7.88 | 0.010 | 0.008 | 0.005 | 0.005 | 0.004 | 0.003 |
| 8.12 | 0.012 | 0.005 | 0.004 | 0.003 | 0.002 | 0.002 |
| 8.38 | 0.002 | 0.002 | 0.002 | 0.002 | 0.002 | 0.002 |
| 8.62 | 0.000 | 0.001 | 0.001 | 0.001 | 0.001 | 0.001 |
| 8.88 | 0.000 | 0.001 | 0.001 | 0.001 | 0.001 | 0.001 |
| 9.12 | 0.000 | 0.000 | 0.001 | 0.001 | 0.001 | 0.001 |
| 9.38 | 0.000 | 0.000 | 0.000 | 0.001 | 0.001 | 0.001 |

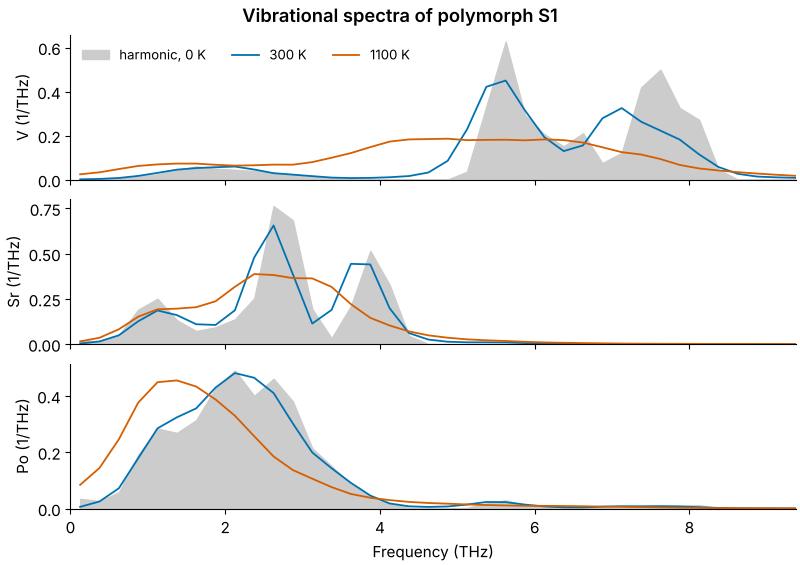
Each element's vibrational spectrum in polymorph S1, from its velocities at 300 and 1100 K, over the harmonic spectrum of the same box at 0 K (grey). Each curve has an area of 1.

Each element's mean frequency is the first moment of its spectrum before smoothing, from 0.2 THz to a quarter above the highest harmonic mode. Broad tails count in it, so it can rise while the peaks fall. The table has it in THz, with the error from the scatter between parts of the run, as a root mean square over the temperatures, and its change from the harmonic one.

| Element | Harmonic | 300 K | 500 K | 700 K | 900 K | 1100 K |
| --- | --- | --- | --- | --- | --- | --- |
| V | 6.26 | 5.99 ± 0.09 (−4.3%) | 5.74 ± 0.09 (−8.2%) | 5.66 ± 0.09 (−9.6%) | 5.33 ± 0.09 (−14.8%) | 4.97 ± 0.09 (−20.5%) |
| Sr | 2.72 | 2.79 ± 0.04 (+2.9%) | 2.68 ± 0.04 (−1.4%) | 2.64 ± 0.04 (−2.9%) | 2.58 ± 0.04 (−5.0%) | 2.64 ± 0.04 (−2.7%) |
| Po | 2.27 | 2.28 ± 0.03 (+0.5%) | 2.25 ± 0.03 (−0.9%) | 2.14 ± 0.03 (−5.8%) | 2.11 ± 0.03 (−6.9%) | 1.87 ± 0.03 (−17.7%) |

## Core-level photoemission of SrVPo3, polymorph S1

A core electron's binding energy is the cost of taking it out, and has two parts. The first is the depth of its level in the ground state, which follows the electrostatic potential at the atom. The second is the energy that the other electrons gain as they screen the hole. The second's change between crystals can outweigh the first's, so both are calculated. What the hole adds to the depth is E(hole) − E(ground) + the level in that supercell + the images' correction, or in a metal less the Fermi level in place of that correction. Softer PAW files move the zero of all levels, so a supercell's level differs from that in the crystal's own cell.

The depths come from the crystal's own cell, in r²SCAN at a cutoff of 500 eV, on the structure that r²SCAN+rVV10 relaxed. They are repeated in LAK, a meta-GGA of another design, for an error bar. A level includes exchange and correlation, and feels the potential over its own shell, so its shifts differ from shell to shell, and from those of the electrostatic potential at the core. The holes are made one at a time in supercells, in the same functional at 450 eV with the atoms held, and with softer PAW files for the atoms that only screen. They are made on sites that are picked to differ in depth and in neighbours, and each other site takes the screening of the one that is most like it in both.

Every energy with a hole holds a constant of that atom's PAW file, so the sums below aren't binding energies, and only their differences between crystals or sites have meaning. Each crystal's energies are counted from its own valence top, or from its Fermi level if it has no gap. A spectrometer counts from the Fermi level, whose place in a gap depends on the sample, so a measurement would shift all of one insulator's lines together, and their spacings are the safer test. Spin–orbit partners, multiplets and satellites aren't calculated.

Polymorph S1 has the space group P1 and 20 atoms in its cell. Taken as metals: SrVPo3, Po, V. Po is taken as a metal, but on this k-mesh has 0.43 eV between its filled and empty levels. Its zero, and any shift between it and another phase, is unsure by about that much, which ± leaves out.

Spins in S1 are parallel (ferromagnetic), the lowest order found in this cell. No phase here has a Hubbard U.

For reference, SrPo, Po and V are relaxed in the same way and put through the same calculation. They made up the lowest mixture of competing phases at 0 K in the learned potential of the structure search. DFT may favour another mixture, so a sample that split could hold other phases, with other spectra.

### SrVPo3, polymorph S1

Within 0.02 Å its space group is P1, and its cell of 20 atoms has these vectors in Å, which fix x, y and z: a₁ = (6.8682, 0.0000, 0.0000); a₂ = (0.0053, 7.0498, 0.0000); a₃ = (2.3755, 1.7688, 13.7885). Each atom's number in VASP's tables for this cell (a supercell has its own), its site and its fractional coordinates are:

```
  1 V1    0.71088 0.12558 0.99826
  2 V2    0.28320 0.86977 0.00307
  3 V3    0.71491 0.62705 0.99894
  4 V4    0.27686 0.37492 0.00277
  5 Sr1   0.04545 0.78196 0.37451
  6 Sr2   0.44927 0.71855 0.62147
  7 Sr3   0.95924 0.21644 0.62897
  8 Sr4   0.55118 0.28262 0.38005
  9 Po1   0.11516 0.65334 0.88222
 10 Po2   0.38030 0.58521 0.14188
 11 Po3   0.88644 0.34828 0.11724
 12 Po4   0.63078 0.41224 0.86077
 13 Po5   0.88625 0.85039 0.11467
 14 Po6   0.62330 0.90990 0.85836
 15 Po7   0.11349 0.15585 0.88070
 16 Po8   0.36601 0.08988 0.14094
 17 Po9   0.95202 0.71874 0.62031
 18 Po10  0.54517 0.78265 0.37608
 19 Po11  0.04882 0.27940 0.38270
 20 Po12  0.46126 0.21724 0.61609
```

| Site | Atoms in the cell | Neighbours (within 1.2 times either atom's nearest, as they are or scaled by covalent radii, with no atom but hydrogen between; a cation among anions lists only those) |
| --- | --- | --- |
| V1 | 1 | 6 Po at 2.74–2.97 Å |
| V2 | 1 | 6 Po at 2.76–2.90 Å |
| V3 | 1 | 6 Po at 2.75–2.95 Å |
| V4 | 1 | 6 Po at 2.76–2.88 Å |
| Sr1 | 1 | 5 Po at 3.39–3.53 Å; 2 Po at 3.97–4.02 Å |
| Sr2 | 1 | 5 Po at 3.38–3.55 Å; 1 Po at 3.97 Å |
| Sr3 | 1 | 8 Po at 3.40–4.04 Å |
| Sr4 | 1 | 5 Po at 3.26–3.53 Å |
| Po1 | 1 | 3 V at 2.79–2.95 Å; 1 Sr at 3.97 Å; 1 Po at 4.01 Å |
| Po2 | 1 | 3 V at 2.78–2.78 Å |
| Po3 | 1 | 3 V at 2.81–2.88 Å; 1 Po at 4.06 Å |
| Po4 | 1 | 3 V at 2.74–2.87 Å; 1 Sr at 4.04 Å |
| Po5 | 1 | 3 V at 2.79–2.90 Å; 1 Sr at 3.97 Å; 1 Po at 3.99 Å |
| Po6 | 1 | 3 V at 2.78–2.82 Å; 1 Sr at 4.02 Å |
| Po7 | 1 | 3 V at 2.82–2.97 Å; 1 Sr at 3.85 Å |
| Po8 | 1 | 3 V at 2.76–2.83 Å; 1 Sr at 4.02 Å |
| Po9 | 1 | 5 Sr at 3.39–3.53 Å; 1 Po at 4.01 Å |
| Po10 | 1 | 5 Sr at 3.38–3.53 Å; 1 Po at 3.99 Å |
| Po11 | 1 | 5 Sr at 3.40–3.53 Å; 1 Po at 4.06 Å |
| Po12 | 1 | 5 Sr at 3.26–3.55 Å |

The ground state in r²SCAN, on a 5×5×3 mesh, where the Fermi level is at 3.0088 eV. Its core levels, by atom, are:

```
       N       E                     dE             d eps       ncg     rms          rms(c)
DAV:  24    -0.870834512085E+03   -0.32996E-05   -0.11648E-05 21528   0.283E-02
   1 F= -.87083451E+03 E0= -.87082002E+03  d E =-.289759E-01  mag=     6.3106

the core state eigenenergies are
   1-  1s  -5403.2705  2s   -608.5752  2p   -509.8007
   2-  1s  -5403.2685  2s   -608.5729  2p   -509.7984
   3-  1s  -5403.3105  2s   -608.6296  2p   -509.8541
   4-  1s  -5403.2629  2s   -608.5701  2p   -509.7954
   5-  1s -16012.4312  2s  -2179.2803  2p  -1940.4820  3s   -338.6970  3p   -260.3474
       3d   -130.6034
   6-  1s -16012.4387  2s  -2179.2885  2p  -1940.4901  3s   -338.7062  3p   -260.3567
       3d   -130.6127
   7-  1s -16012.4336  2s  -2179.2822  2p  -1940.4840  3s   -338.6986  3p   -260.3490
       3d   -130.6050
   8-  1s -16012.2940  2s  -2179.1449  2p  -1940.3463  3s   -338.5680  3p   -260.2185
       3d   -130.4744
   9-  1s -93464.4778  2s -16908.8432  2p -14428.6656  3s  -4120.3650  3p  -3412.6036
       3d  -2715.5412  4s   -966.0297  4p   -733.0660  4d   -470.2581  4f   -181.8932
       5p   -105.8237
  10-  1s -93464.5796  2s -16908.9489  2p -14428.7712  3s  -4120.4734  3p  -3412.7121
       3d  -2715.6495  4s   -966.1417  4p   -733.1784  4d   -470.3709  4f   -182.0063
       5p   -105.9437
  11-  1s -93464.4554  2s -16908.8208  2p -14428.6432  3s  -4120.3425  3p  -3412.5811
       3d  -2715.5187  4s   -966.0068  4p   -733.0431  4d   -470.2351  4f   -181.8702
       5p   -105.7998
  12-  1s -93464.5923  2s -16908.9616  2p -14428.7839  3s  -4120.4863  3p  -3412.7249
       3d  -2715.6623  4s   -966.1547  4p   -733.1915  4d   -470.3840  4f   -182.0194
       5p   -105.9572
  13-  1s -93464.4984  2s -16908.8645  2p -14428.6869  3s  -4120.3868  3p  -3412.6254
       3d  -2715.5630  4s   -966.0519  4p   -733.0883  4d   -470.2804  4f   -181.9156
       5p   -105.8466
  14-  1s -93464.6172  2s -16908.9856  2p -14428.8080  3s  -4120.5095  3p  -3412.7481
       3d  -2715.6856  4s   -966.1768  4p   -733.2135  4d   -470.4059  4f   -182.0412
       5p   -105.9768
  15-  1s -93464.5065  2s -16908.8707  2p -14428.6932  3s  -4120.3910  3p  -3412.6295
       3d  -2715.5673  4s   -966.0532  4p   -733.0893  4d   -470.2812  4f   -181.9161
       5p   -105.8414
  16-  1s -93464.5950  2s -16908.9641  2p -14428.7863  3s  -4120.4886  3p  -3412.7272
       3d  -2715.6647  4s   -966.1569  4p   -733.1937  4d   -470.3862  4f   -182.0216
       5p   -105.9592
  17-  1s -93463.2370  2s -16907.6102  2p -14427.4324  3s  -4119.1274  3p  -3411.3658
       3d  -2714.3050  4s   -964.7808  4p   -731.8159  4d   -469.0073  4f   -180.6417
       5p   -104.5411
  18-  1s -93463.2714  2s -16907.6445  2p -14427.4667  3s  -4119.1617  3p  -3411.4000
       3d  -2714.3392  4s   -964.8151  4p   -731.8502  4d   -469.0416  4f   -180.6760
       5p   -104.5756
  19-  1s -93463.1922  2s -16907.5652  2p -14427.3875  3s  -4119.0824  3p  -3411.3208
       3d  -2714.2600  4s   -964.7356  4p   -731.7707  4d   -468.9621  4f   -180.5965
       5p   -104.4957
  20-  1s -93463.2585  2s -16907.6331  2p -14427.4553  3s  -4119.1512  3p  -3411.3896
       3d  -2714.3288  4s   -964.8056  4p   -731.8409  4d   -469.0324  4f   -180.6670
       5p   -104.5683
```

The ground state in LAK, on a 5×5×3 mesh, where the Fermi level is at 3.3657 eV. Its core levels, by atom, are:

```
       N       E                     dE             d eps       ncg     rms          rms(c)
DAV:  31     0.689650442919E+03   -0.39399E-06   -0.60357E-06 18384   0.225E-02
   1 F= 0.68965044E+03 E0= 0.68966374E+03  d E =-.265935E-01  mag=     6.3483

the core state eigenenergies are
   1-  1s  -5411.6525  2s   -612.3068  2p   -513.9451
   2-  1s  -5411.6469  2s   -612.3004  2p   -513.9388
   3-  1s  -5411.6998  2s   -612.3679  2p   -514.0052
   4-  1s  -5411.6504  2s   -612.3081  2p   -513.9456
   5-  1s -16028.6319  2s  -2187.6135  2p  -1949.7245  3s   -342.4300  3p   -263.8670
       3d   -133.6352
   6-  1s -16028.6362  2s  -2187.6187  2p  -1949.7295  3s   -342.4363  3p   -263.8734
       3d   -133.6416
   7-  1s -16028.6310  2s  -2187.6123  2p  -1949.7233  3s   -342.4286  3p   -263.8656
       3d   -133.6338
   8-  1s -16028.5109  2s  -2187.4938  2p  -1949.6045  3s   -342.3155  3p   -263.7526
       3d   -133.5207
   9-  1s -93499.5545  2s -16931.9140  2p -14454.2691  3s  -4130.8851  3p  -3423.7909
       3d  -2728.0940  4s   -971.0097  4p   -737.9803  4d   -475.3111  4f   -186.5215
       5p   -107.6168
  10-  1s -93499.6666  2s -16932.0297  2p -14454.3846  3s  -4131.0031  3p  -3423.9090
       3d  -2728.2119  4s   -971.1309  4p   -738.1019  4d   -475.4332  4f   -186.6438
       5p   -107.7436
  11-  1s -93499.5307  2s -16931.8902  2p -14454.2453  3s  -4130.8612  3p  -3423.7670
       3d  -2728.0701  4s   -970.9854  4p   -737.9559  4d   -475.2868  4f   -186.4971
       5p   -107.5918
  12-  1s -93499.6815  2s -16932.0446  2p -14454.3995  3s  -4131.0182  3p  -3423.9240
       3d  -2728.2269  4s   -971.1462  4p   -738.1172  4d   -475.4485  4f   -186.6591
       5p   -107.7598
  13-  1s -93499.5868  2s -16931.9470  2p -14454.3020  3s  -4130.9183  3p  -3423.8241
       3d  -2728.1272  4s   -971.0430  4p   -738.0136  4d   -475.3445  4f   -186.5549
       5p   -107.6507
  14-  1s -93499.7082  2s -16932.0704  2p -14454.4254  3s  -4131.0431  3p  -3423.9490
       3d  -2728.2520  4s   -971.1700  4p   -738.1410  4d   -475.4721  4f   -186.6826
       5p   -107.7803
  15-  1s -93499.5901  2s -16931.9486  2p -14454.3037  3s  -4130.9180  3p  -3423.8237
       3d  -2728.1271  4s   -971.0399  4p   -738.0102  4d   -475.3408  4f   -186.5510
       5p   -107.6407
  16-  1s -93499.6859  2s -16932.0487  2p -14454.4036  3s  -4131.0221  3p  -3423.9280
       3d  -2728.2309  4s   -971.1500  4p   -738.1211  4d   -475.4523  4f   -186.6629
       5p   -107.7629
  17-  1s -93498.4172  2s -16930.7833  2p -14453.1384  3s  -4129.7454  3p  -3422.6508
       3d  -2726.9561  4s   -969.8535  4p   -736.8223  4d   -474.1520  4f   -185.3613
       5p   -106.4235
  18-  1s -93498.4601  2s -16930.8261  2p -14453.1812  3s  -4129.7882  3p  -3422.6936
       3d  -2726.9989  4s   -969.8963  4p   -736.8651  4d   -474.1948  4f   -185.4041
       5p   -106.4661
  19-  1s -93498.3761  2s -16930.7421  2p -14453.0972  3s  -4129.7041  3p  -3422.6096
       3d  -2726.9148  4s   -969.8120  4p   -736.7808  4d   -474.1105  4f   -185.3198
       5p   -106.3817
  20-  1s -93498.4423  2s -16930.8098  2p -14453.1648  3s  -4129.7726  3p  -3422.6780
       3d  -2726.9833  4s   -969.8816  4p   -736.8505  4d   -474.1803  4f   -185.3897
       5p   -106.4540
```

A level's depth is the Fermi level less its own energy:

| Site | Shell | Depth in r²SCAN (eV) | Depth in LAK (eV) |
| --- | --- | --- | --- |
| V1 | 2p | 512.810 | 517.311 |
| V2 | 2p | 512.807 | 517.304 |
| V3 | 2p | 512.863 | 517.371 |
| V4 | 2p | 512.804 | 517.311 |
| Sr1 | 3d | 133.612 | 137.001 |
| Sr2 | 3d | 133.622 | 137.007 |
| Sr3 | 3d | 133.614 | 136.999 |
| Sr4 | 3d | 133.483 | 136.886 |
| Po1 | 4f | 184.902 | 189.887 |
| Po2 | 4f | 185.015 | 190.009 |
| Po3 | 4f | 184.879 | 189.863 |
| Po4 | 4f | 185.028 | 190.025 |
| Po5 | 4f | 184.924 | 189.921 |
| Po6 | 4f | 185.050 | 190.048 |
| Po7 | 4f | 184.925 | 189.917 |
| Po8 | 4f | 185.030 | 190.029 |
| Po9 | 4f | 183.651 | 188.727 |
| Po10 | 4f | 183.685 | 188.770 |
| Po11 | 4f | 183.605 | 188.685 |
| Po12 | 4f | 183.676 | 188.755 |

Its holes are made in a supercell of 80 atoms, in which a hole's images lie at least 14.1 Å away. It has no gap, so the electron stays in the cell, at the Fermi level.

A hole in V2's 2p shell, on a 3×3×3 mesh, with a net moment of 25 μB before it. The atom's own moment goes from 1.88 to 3.30 μB. The settings with the hole are below, and then the last cycles without it and with it.

```
ENCUT = 450
LREAL = Auto
NBANDS = 365
ISMEAR = 0
SIGMA = 0.1
ISPIN = 2
NELECT = 627.0
METAGGA = R2SCAN
ICORELEVEL = 2
CLNT = 1
CLN = 2
CLL = 1
CLZ = 1

       N       E                     dE             d eps       ncg     rms          rms(c)
DAV:  22    -0.338312071719E+04   -0.11670E-03   -0.13104E-04 15060   0.420E-02    0.620E-02
DAV:  23    -0.338312075064E+04   -0.33452E-04   -0.83440E-05 14370   0.401E-02
   1 F= -.33831208E+04 E0= -.33830576E+04  d E =-.126260E+00  mag=    24.9560
the core state eigenenergies are
   1-  1s  -5401.8453  2s   -607.1746  2p   -508.3969

       N       E                     dE             d eps       ncg     rms          rms(c)
DAV:   4    -0.367230710684E+04   -0.48193E-05   -0.27118E-05 14160   0.194E-02    0.251E-02
DAV:   5    -0.367230711169E+04   -0.48468E-05   -0.16562E-05 14220   0.153E-02
   1 F= -.36723071E+04 E0= -.36722504E+04  d E =-.113412E+00  mag=    25.7334
```

VASP's list of core levels for the supercell without the hole has it at -508.3969 eV, and that run has its Fermi level at 4.3778 eV. So the hole adds (-3672.250) − (-3383.058) + (-508.397) − (4.378) = -801.967 eV to the level's depth.

A hole in V3's 2p shell, on a 3×3×3 mesh, with a net moment of 25 μB before it. The atom's own moment goes from 1.81 to 3.25 μB. The settings with the hole are below, and then the last cycles without it and with it.

```
ENCUT = 450
LREAL = Auto
NBANDS = 365
ISMEAR = 0
SIGMA = 0.1
ISPIN = 2
NELECT = 627.0
METAGGA = R2SCAN
ICORELEVEL = 2
CLNT = 1
CLN = 2
CLL = 1
CLZ = 1

       N       E                     dE             d eps       ncg     rms          rms(c)
DAV:  22    -0.338312238132E+04   -0.12953E-03   -0.15228E-04 15030   0.472E-02    0.602E-02
DAV:  23    -0.338312241825E+04   -0.36928E-04   -0.82349E-05 13965   0.399E-02
   1 F= -.33831224E+04 E0= -.33830592E+04  d E =-.126379E+00  mag=    24.9591
the core state eigenenergies are
   1-  1s  -5401.8840  2s   -607.2274  2p   -508.4486

       N       E                     dE             d eps       ncg     rms          rms(c)
DAV:   4    -0.367227472210E+04   -0.38923E-05   -0.26820E-05 14100   0.199E-02    0.262E-02
DAV:   5    -0.367227472667E+04   -0.45692E-05   -0.16910E-05 14250   0.137E-02
   1 F= -.36722747E+04 E0= -.36722109E+04  d E =-.127582E+00  mag=    25.8591
```

VASP's list of core levels for the supercell without the hole has it at -508.4486 eV, and that run has its Fermi level at 4.3776 eV. So the hole adds (-3672.211) − (-3383.059) + (-508.449) − (4.378) = -801.978 eV to the level's depth.

A hole in Sr1's 3d shell, on a 3×3×3 mesh, with a net moment of 25 μB before it. The settings with the hole are below, and then the last cycles without it and with it.

```
ENCUT = 450
LREAL = Auto
NBANDS = 364
ISMEAR = 0
SIGMA = 0.1
ISPIN = 2
METAGGA = R2SCAN
ICORELEVEL = 2
CLNT = 2
CLN = 3
CLL = 2
CLZ = 1
NELECT = 625.0

       N       E                     dE             d eps       ncg     rms          rms(c)
DAV:  21    -0.338585072501E+04   -0.22031E-03   -0.32749E-04 20415   0.491E-02    0.887E-02
DAV:  22    -0.338585078163E+04   -0.56615E-04   -0.80560E-05 13905   0.313E-02
   1 F= -.33858508E+04 E0= -.33857876E+04  d E =-.126385E+00  mag=    24.9494
the core state eigenenergies are
  17-  1s -16011.0685  2s  -2177.9170  2p  -1939.1188  3s   -337.3335  3p   -258.9839
       3d   -129.2399

       N       E                     dE             d eps       ncg     rms          rms(c)
DAV:  16    -0.350706405772E+04   -0.96905E-04   -0.28209E-04 20160   0.415E-02    0.866E-02
DAV:  17    -0.350706408449E+04   -0.26770E-04   -0.56837E-05 14235   0.237E-02
   1 F= -.35070641E+04 E0= -.35070079E+04  d E =-.112314E+00  mag=    25.2795
```

VASP's list of core levels for the supercell without the hole has it at -129.2399 eV, and that run has its Fermi level at 4.3779 eV. So the hole adds (-3507.008) − (-3385.788) + (-129.240) − (4.378) = -254.838 eV to the level's depth.

A hole in Sr4's 3d shell, on a 3×3×3 mesh, with a net moment of 25 μB before it. The settings with the hole are below, and then the last cycles without it and with it.

```
ENCUT = 450
LREAL = Auto
NBANDS = 364
ISMEAR = 0
SIGMA = 0.1
ISPIN = 2
METAGGA = R2SCAN
ICORELEVEL = 2
CLNT = 2
CLN = 3
CLL = 2
CLZ = 1
NELECT = 625.0

       N       E                     dE             d eps       ncg     rms          rms(c)
DAV:  21    -0.338585163696E+04   -0.22621E-03   -0.33020E-04 20055   0.484E-02    0.886E-02
DAV:  22    -0.338585169712E+04   -0.60163E-04   -0.94183E-05 14085   0.334E-02
   1 F= -.33858517E+04 E0= -.33857885E+04  d E =-.126379E+00  mag=    24.9482
the core state eigenenergies are
  17-  1s -16010.9338  2s  -2177.7839  2p  -1938.9853  3s   -337.2064  3p   -258.8569
       3d   -129.1128

       N       E                     dE             d eps       ncg     rms          rms(c)
DAV:  15    -0.350720850968E+04   -0.16514E-03   -0.12208E-03 28065   0.999E-02    0.127E-01
DAV:  16    -0.350720858030E+04   -0.70624E-04   -0.21533E-04 17460   0.385E-02
   1 F= -.35072086E+04 E0= -.35071526E+04  d E =-.111897E+00  mag=    25.2686
```

VASP's list of core levels for the supercell without the hole has it at -129.1128 eV, and that run has its Fermi level at 4.3779 eV. So the hole adds (-3507.153) − (-3385.789) + (-129.113) − (4.378) = -254.855 eV to the level's depth.

A hole in Po1's 4f shell, on a 3×3×3 mesh, with a net moment of 25 μB before it. The settings with the hole are below, and then the last cycles without it and with it.

```
ENCUT = 450
LREAL = Auto
NBANDS = 370
ISMEAR = 0
SIGMA = 0.1
ISPIN = 2
NELECT = 637.0
METAGGA = R2SCAN
ICORELEVEL = 2
CLNT = 3
CLN = 4
CLL = 3
CLZ = 1

       N       E                     dE             d eps       ncg     rms          rms(c)
DAV:  22    -0.338101779648E+04   -0.80855E-04   -0.10416E-04 14100   0.383E-02    0.592E-02
DAV:  23    -0.338101784041E+04   -0.43927E-04   -0.81954E-05 13980   0.317E-02
   1 F= -.33810178E+04 E0= -.33809547E+04  d E =-.126351E+00  mag=    24.9511
the core state eigenenergies are
  33-  1s -93463.1458  2s -16907.5147  2p -14427.3369  3s  -4119.0408  3p  -3411.2795
       3d  -2714.2166  4s   -964.7119  4p   -731.7490  4d   -468.9416  4f   -180.5770
       5p   -104.5157

       N       E                     dE             d eps       ncg     rms          rms(c)
DAV:  23    -0.370323697223E+04   -0.94213E-04   -0.22545E-04 18210   0.358E-02    0.534E-02
DAV:  24    -0.370323704812E+04   -0.75897E-04   -0.15354E-04 16170   0.283E-02
   1 F= -.37032370E+04 E0= -.37031819E+04  d E =-.110311E+00  mag=    25.3396
```

VASP's list of core levels for the supercell without the hole has it at -180.5770 eV, and that run has its Fermi level at 4.3173 eV. So the hole adds (-3703.182) − (-3380.955) + (-180.577) − (4.317) = -507.122 eV to the level's depth.

A hole in Po11's 4f shell, on a 3×3×3 mesh, with a net moment of 25 μB before it. The settings with the hole are below, and then the last cycles without it and with it.

```
ENCUT = 450
LREAL = Auto
NBANDS = 370
ISMEAR = 0
SIGMA = 0.1
ISPIN = 2
NELECT = 637.0
METAGGA = R2SCAN
ICORELEVEL = 2
CLNT = 3
CLN = 4
CLL = 3
CLZ = 1

       N       E                     dE             d eps       ncg     rms          rms(c)
DAV:  21    -0.338103927995E+04   -0.16435E-03   -0.16507E-04 15870   0.424E-02    0.794E-02
DAV:  22    -0.338103933508E+04   -0.55122E-04   -0.72675E-05 13605   0.392E-02
   1 F= -.33810393E+04 E0= -.33809761E+04  d E =-.126388E+00  mag=    24.9522
the core state eigenenergies are
  33-  1s -93461.8676  2s -16906.2443  2p -14426.0664  3s  -4117.7659  3p  -3410.0044
       3d  -2712.9431  4s   -963.4258  4p   -730.4617  4d   -467.6537  4f   -179.2884
       5p   -103.1961

       N       E                     dE             d eps       ncg     rms          rms(c)
DAV:  16    -0.370413206329E+04   -0.11069E-03   -0.14601E-04 16455   0.439E-02    0.824E-02
DAV:  17    -0.370413211634E+04   -0.53047E-04   -0.97524E-05 14400   0.342E-02
   1 F= -.37041321E+04 E0= -.37040757E+04  d E =-.112775E+00  mag=    25.2841
```

VASP's list of core levels for the supercell without the hole has it at -179.2884 eV, and that run has its Fermi level at 4.3172 eV. So the hole adds (-3704.076) − (-3380.976) + (-179.288) − (4.317) = -506.705 eV to the level's depth.

| Site | Depth (eV) | Hole taken from | What it adds (eV) | Sum (eV) |
| --- | --- | --- | --- | --- |
| V1 | 512.810 | V2 | -801.967 | -289.158 |
| V2 | 512.807 | V2 | -801.967 | -289.160 |
| V3 | 512.863 | V3 | -801.978 | -289.115 |
| V4 | 512.804 | V3 | -801.978 | -289.174 |
| Sr1 | 133.612 | Sr1 | -254.838 | -121.226 |
| Sr2 | 133.622 | Sr1 | -254.838 | -121.217 |
| Sr3 | 133.614 | Sr1 | -254.838 | -121.224 |
| Sr4 | 133.483 | Sr4 | -254.855 | -121.372 |
| Po1 | 184.902 | Po1 | -507.122 | -322.219 |
| Po2 | 185.015 | Po1 | -507.122 | -322.106 |
| Po3 | 184.879 | Po1 | -507.122 | -322.242 |
| Po4 | 185.028 | Po1 | -507.122 | -322.093 |
| Po5 | 184.924 | Po1 | -507.122 | -322.197 |
| Po6 | 185.050 | Po1 | -507.122 | -322.071 |
| Po7 | 184.925 | Po1 | -507.122 | -322.197 |
| Po8 | 185.030 | Po1 | -507.122 | -322.091 |
| Po9 | 183.651 | Po11 | -506.705 | -323.055 |
| Po10 | 183.685 | Po11 | -506.705 | -323.020 |
| Po11 | 183.605 | Po11 | -506.705 | -323.100 |
| Po12 | 183.676 | Po11 | -506.705 | -323.029 |

### SrPo, a competing phase

Within 0.02 Å its space group is Fm-3m, and its cell of 2 atoms has these vectors in Å, which fix x, y and z: a₁ = (0.0000, 3.4092, 3.4092); a₂ = (3.4092, 0.0000, 3.4092); a₃ = (3.4092, 3.4092, 0.0000). Each atom's number in VASP's tables for this cell (a supercell has its own), its site and its fractional coordinates are:

```
  1 Sr1   0.00000 0.00000 0.00000
  2 Po1   0.50000 0.50000 0.50000
```

| Site | Atoms in the cell | Neighbours (within 1.2 times either atom's nearest, as they are or scaled by covalent radii, with no atom but hydrogen between; a cation among anions lists only those) |
| --- | --- | --- |
| Sr1 | 1 | 6 Po at 3.41 Å |
| Po1 | 1 | 6 Sr at 3.41 Å |

The ground state in r²SCAN, on a 6×6×6 mesh, where the highest filled level is at 1.9670 and the lowest empty one at 3.9422 eV. Its core levels, by atom, are:

```
       N       E                     dE             d eps       ncg     rms          rms(c)
DAV:   8    -0.827152223612E+02    0.21747E-06   -0.12361E-07  1040   0.261E-03
   1 F= -.82715222E+02 E0= -.82715222E+02  d E =-.126217-168

the core state eigenenergies are
   1-  1s -16012.8643  2s  -2179.7233  2p  -1940.9235  3s   -339.1604  3p   -260.8113
       3d   -131.0673
   2-  1s -93464.1618  2s -16908.5405  2p -14428.3625  3s  -4120.0603  3p  -3412.2987
       3d  -2715.2380  4s   -965.7162  4p   -732.7516  4d   -469.9434  4f   -181.5780
       5p   -105.4803
```

The ground state in LAK, on a 6×6×6 mesh, where the highest filled level is at 2.2964 and the lowest empty one at 4.2062 eV. Its core levels, by atom, are:

```
       N       E                     dE             d eps       ncg     rms          rms(c)
DAV:  14     0.663893538958E+02    0.42881E-07   -0.80258E-09   784   0.741E-04
   1 F= 0.66389354E+02 E0= 0.66389354E+02  d E =-.237119E-69

the core state eigenenergies are
   1-  1s -16029.1168  2s  -2188.1064  2p  -1950.2161  3s   -342.9397  3p   -264.3770
       3d   -134.1453
   2-  1s -93499.3235  2s -16931.6947  2p -14454.0494  3s  -4130.6591  3p  -3423.5646
       3d  -2727.8699  4s   -970.7697  4p   -737.7388  4d   -475.0688  4f   -186.2784
       5p   -107.3477
```

A level's depth is the highest filled level less its own energy:

| Site | Shell | Depth in r²SCAN (eV) | Depth in LAK (eV) |
| --- | --- | --- | --- |
| Sr1 | 3d | 133.034 | 136.442 |
| Po1 | 4f | 183.545 | 188.575 |

Its holes are made in a supercell of 26 atoms, in which a hole's images lie at least 10.8 Å away. The electron leaves the cell, whose charge a uniform background cancels.

The charge's images are screened by the electrons' permittivity, which r²SCAN gives, for independent particles and at zero frequency, as:

```
  frequency dependent      REAL DIELECTRIC FUNCTION (independent particle, no local field effects) density-density
     E(ev)        X           Y           Z          XY          YZ          ZX
  --------------------------------------------------------------------------------------------------------------
    0.000000    6.409627    6.409627    6.409627   -0.000000   -0.000000    0.000000
```

With it, Ewald's sum for a point charge in this supercell gives 0.321 eV, which the images have taken off the hole's energy and is added back.

A hole in Sr1's 3d shell, on a 3×3×3 mesh. The settings with the hole are below, and then the last cycles without it and with it.

```
ENCUT = 450
LREAL = Auto
NBANDS = 112
ISMEAR = 0
SIGMA = 0.03
METAGGA = R2SCAN
ICORELEVEL = 2
CLNT = 1
CLN = 3
CLL = 2
CLZ = 1
NELECT = 208.0

       N       E                     dE             d eps       ncg     rms          rms(c)
DAV:   6    -0.101987311597E+04   -0.14056E-03   -0.73321E-04  1472   0.772E-02    0.913E-02
DAV:   7    -0.101987312711E+04   -0.11136E-04   -0.26758E-05   816   0.171E-02
   1 F= -.10198731E+04 E0= -.10198731E+04  d E =-.204267E-25
the core state eigenenergies are
   1-  1s -16012.0926  2s  -2178.9502  2p  -1940.1505  3s   -338.3858  3p   -260.0365
       3d   -130.2925

       N       E                     dE             d eps       ncg     rms          rms(c)
DAV:  12    -0.114446321060E+04   -0.52279E-04   -0.29675E-04  1240   0.319E-02    0.181E-01
DAV:  13    -0.114446320249E+04    0.81083E-05   -0.92400E-05  1104   0.210E-02
   1 F= -.11444632E+04 E0= -.11444632E+04  d E =-.101667E-28
```

VASP's list of core levels for the supercell without the hole has it at -130.2925 eV. So the hole adds (-1144.463) − (-1019.873) + (-130.292) + 0.321 = -254.562 eV to the level's depth.

A hole in Po1's 4f shell, on a 3×3×3 mesh. The settings with the hole are below, and then the last cycles without it and with it.

```
ENCUT = 450
LREAL = Auto
NBANDS = 118
ISMEAR = 0
SIGMA = 0.03
NELECT = 220.0
METAGGA = R2SCAN
ICORELEVEL = 2
CLNT = 2
CLN = 4
CLL = 3
CLZ = 1

       N       E                     dE             d eps       ncg     rms          rms(c)
DAV:   6    -0.101506502384E+04   -0.25025E-03   -0.80810E-04  1786   0.104E-01    0.398E-02
DAV:   7    -0.101506503394E+04   -0.10107E-04   -0.33562E-05   920   0.297E-02
   1 F= -.10150650E+04 E0= -.10150650E+04  d E =-.170054E-31
the core state eigenenergies are
  14-  1s -93463.5235  2s -16907.9059  2p -14427.7276  3s  -4119.4299  3p  -3411.6684
       3d  -2714.6072  4s   -965.0923  4p   -732.1284  4d   -469.3208  4f   -180.9557
       5p   -104.8661

       N       E                     dE             d eps       ncg     rms          rms(c)
DAV:  12    -0.134069668920E+04   -0.33560E-04   -0.87860E-05  1242   0.383E-02    0.346E-02
DAV:  13    -0.134069668921E+04   -0.13868E-07   -0.37550E-05   990   0.299E-02
   1 F= -.13406967E+04 E0= -.13406967E+04  d E =-.378520E-59
```

VASP's list of core levels for the supercell without the hole has it at -180.9557 eV. So the hole adds (-1340.697) − (-1015.065) + (-180.956) + 0.321 = -506.267 eV to the level's depth.

| Site | Depth (eV) | Hole taken from | What it adds (eV) | Sum (eV) |
| --- | --- | --- | --- | --- |
| Sr1 | 133.034 | Sr1 | -254.562 | -121.527 |
| Po1 | 183.545 | Po1 | -506.267 | -322.722 |

### Po, a competing phase

Within 0.02 Å its space group is P3221, and its cell of 3 atoms has these vectors in Å, which fix x, y and z: a₁ = (3.9575, -2.2825, 0.0081); a₂ = (3.9575, 2.2825, 0.0081); a₃ = (-0.0054, 0.0000, 6.2515). Each atom's number in VASP's tables for this cell (a supercell has its own), its site and its fractional coordinates are:

```
  1 Po1   0.99999 0.71497 0.66688
  2 Po1   0.28503 0.00001 0.33312
  3 Po1   0.71505 0.28495 0.00000
```

| Site | Atoms in the cell | Neighbours (within 1.2 times either atom's nearest, as they are or scaled by covalent radii, with no atom but hydrogen between; a cation among anions lists only those) |
| --- | --- | --- |
| Po1 | 3 | 2 Po at 3.07 Å; 4 Po at 3.53 Å |

The ground state in r²SCAN, on a 8×8×6 mesh, where the Fermi level is at 2.6904, the highest filled level at 2.4662 and the lowest empty one at 2.8953 eV. Its core levels, by atom, are:

```
       N       E                     dE             d eps       ncg     rms          rms(c)
DAV:   8    -0.178107339898E+03   -0.10285E-06   -0.26217E-07  4650   0.160E-02
   1 F= -.17810734E+03 E0= -.17810734E+03  d E =-.902909E-05

the core state eigenenergies are
   1-  1s -93465.5911  2s -16909.9441  2p -14429.7674  3s  -4121.4581  3p  -3413.6966
       3d  -2716.6343  4s   -967.1149  4p   -734.1504  4d   -471.3417  4f   -182.9761
       5p   -106.8976
   2-  1s -93465.5911  2s -16909.9441  2p -14429.7674  3s  -4121.4581  3p  -3413.6966
       3d  -2716.6343  4s   -967.1149  4p   -734.1504  4d   -471.3417  4f   -182.9761
       5p   -106.8976
   3-  1s -93465.5963  2s -16909.9492  2p -14429.7725  3s  -4121.4633  3p  -3413.7018
       3d  -2716.6394  4s   -967.1201  4p   -734.1556  4d   -471.3469  4f   -182.9813
       5p   -106.9030
```

The ground state in LAK, on a 8×8×6 mesh, where the Fermi level is at 3.1427, the highest filled level at 2.9739 and the lowest empty one at 3.2852 eV. Its core levels, by atom, are:

```
       N       E                     dE             d eps       ncg     rms          rms(c)
DAV:   9     0.163352419098E+03    0.54470E-07   -0.93547E-07  4748   0.189E-02
   1 F= 0.16335242E+03 E0= 0.16335246E+03  d E =-.830261E-04

the core state eigenenergies are
   1-  1s -93500.5697  2s -16932.9200  2p -14455.2758  3s  -4131.8853  3p  -3424.7911
       3d  -2729.0942  4s   -972.0038  4p   -738.9740  4d   -476.3043  4f   -187.5138
       5p   -108.5933
   2-  1s -93500.5697  2s -16932.9200  2p -14455.2758  3s  -4131.8853  3p  -3424.7911
       3d  -2729.0942  4s   -972.0038  4p   -738.9740  4d   -476.3043  4f   -187.5138
       5p   -108.5933
   3-  1s -93500.5753  2s -16932.9255  2p -14455.2813  3s  -4131.8908  3p  -3424.7966
       3d  -2729.0997  4s   -972.0094  4p   -738.9795  4d   -476.3098  4f   -187.5194
       5p   -108.5990
```

A level's depth is the Fermi level less its own energy:

| Site | Shell | Depth in r²SCAN (eV) | Depth in LAK (eV) |
| --- | --- | --- | --- |
| Po1 | 4f | 185.668 | 190.658 |

Its holes are made in a supercell of 36 atoms, in which a hole's images lie at least 11.1 Å away. It is taken as a metal, so the electron stays in the cell.

A hole in Po1's 4f shell, on a 3×3×3 mesh. The settings with the hole are below, and then the last cycles without it and with it.

```
ENCUT = 450
LREAL = Auto
NBANDS = 131
ISMEAR = 0
SIGMA = 0.1
NELECT = 229.0
METAGGA = R2SCAN
ICORELEVEL = 2
CLNT = 1
CLN = 4
CLL = 3
CLZ = 1

       N       E                     dE             d eps       ncg     rms          rms(c)
DAV:   5    -0.214175794319E+04   -0.41108E-04   -0.66619E-04  4640   0.691E-02    0.130E-01
DAV:   6    -0.214175796918E+04   -0.25992E-04   -0.62672E-05  2672   0.365E-02
   1 F= -.21417580E+04 E0= -.21417579E+04  d E =-.417317E-04
the core state eigenenergies are
   1-  1s -93462.7364  2s -16907.0935  2p -14426.9166  3s  -4118.6120  3p  -3410.8506
       3d  -2713.7877  4s   -964.2754  4p   -731.3117  4d   -468.5035  4f   -180.1382
       5p   -104.0683

       N       E                     dE             d eps       ncg     rms          rms(c)
DAV:  25    -0.246316530302E+04   -0.49907E-03   -0.48567E-04  4034   0.534E-02    0.903E-01
DAV:  26    -0.246316531980E+04   -0.16782E-04   -0.14477E-05  2189   0.134E-02
   1 F= -.24631653E+04 E0= -.24631354E+04  d E =-.598193E-01
```

VASP's list of core levels for the supercell without the hole has it at -180.1382 eV, and that run has its Fermi level at 5.5329 eV. So the hole adds (-2463.135) − (-2141.758) + (-180.138) − (5.533) = -507.049 eV to the level's depth.

| Site | Depth (eV) | Hole taken from | What it adds (eV) | Sum (eV) |
| --- | --- | --- | --- | --- |
| Po1 | 185.668 | Po1 | -507.049 | -321.380 |

### V, a competing phase

Within 0.02 Å its space group is Im-3m, and its cell of 1 atom has these vectors in Å, which fix x, y and z: a₁ = (-1.4883, 1.4883, 1.4883); a₂ = (1.4883, -1.4883, 1.4883); a₃ = (1.4883, 1.4883, -1.4883). Each atom's number in VASP's tables for this cell (a supercell has its own), its site and its fractional coordinates are:

```
  1 V1    0.00000 0.00000 0.00000
```

| Site | Atoms in the cell | Neighbours (within 1.2 times either atom's nearest, as they are or scaled by covalent radii, with no atom but hydrogen between; a cation among anions lists only those) |
| --- | --- | --- |
| V1 | 1 | 8 V at 2.58 Å; 6 V at 2.98 Å |

The ground state in r²SCAN, on a 16×16×16 mesh, where the Fermi level is at 9.9100 eV. Its core levels, by atom, are:

```
       N       E                     dE             d eps       ncg     rms          rms(c)
DAV:   8    -0.160805188487E+02    0.81146E-07   -0.41058E-09  2312   0.130E-03
   1 F= -.16080519E+02 E0= -.16075724E+02  d E =-.959015E-02

the core state eigenenergies are
   1-  1s  -5395.8260  2s   -601.4967  2p   -502.6947
```

The ground state in LAK, on a 16×16×16 mesh, where the Fermi level is at 10.2130 eV. Its core levels, by atom, are:

```
       N       E                     dE             d eps       ncg     rms          rms(c)
DAV:  10    -0.288887470015E+01    0.23374E-07   -0.41812E-09  2144   0.149E-03
   1 F= -.28888747E+01 E0= -.28847936E+01  d E =-.816213E-02

the core state eigenenergies are
   1-  1s  -5404.3807  2s   -605.4055  2p   -507.0255
```

A level's depth is the Fermi level less its own energy:

| Site | Shell | Depth in r²SCAN (eV) | Depth in LAK (eV) |
| --- | --- | --- | --- |
| V1 | 2p | 512.605 | 517.238 |

Its holes are made in a supercell of 32 atoms, in which a hole's images lie at least 8.4 Å away. It has no gap, so the electron stays in the cell, at the Fermi level.

A hole in V1's 2p shell, on a 5×5×5 mesh. The settings with the hole are below, and then the last cycles without it and with it.

```
ENCUT = 450
LREAL = Auto
NBANDS = 192
ISMEAR = 0
SIGMA = 0.1
NELECT = 355.0
METAGGA = R2SCAN
ICORELEVEL = 2
CLNT = 1
CLN = 2
CLL = 1
CLZ = 1

       N       E                     dE             d eps       ncg     rms          rms(c)
DAV:  14    -0.452740176507E+03    0.55630E-04   -0.21747E-04  4008   0.101E-01    0.455E-02
DAV:  15    -0.452740177418E+03   -0.91150E-06   -0.70384E-05  2600   0.467E-02
   1 F= -.45274018E+03 E0= -.45259816E+03  d E =-.284027E+00
the core state eigenenergies are
   1-  1s  -5399.5854  2s   -605.2712  2p   -506.4667

       N       E                     dE             d eps       ncg     rms          rms(c)
DAV:  18    -0.741564638167E+03   -0.28033E-04   -0.44735E-04  4808   0.975E-02    0.470E-02
DAV:  19    -0.741564647878E+03   -0.97106E-05   -0.67129E-05  2792   0.698E-02
   1 F= -.74156465E+03 E0= -.74142424E+03  d E =-.280814E+00
```

VASP's list of core levels for the supercell without the hole has it at -506.4667 eV, and that run has its Fermi level at 6.1095 eV. So the hole adds (-741.424) − (-452.598) + (-506.467) − (6.109) = -801.402 eV to the level's depth.

| Site | Depth (eV) | Hole taken from | What it adds (eV) | Sum (eV) |
| --- | --- | --- | --- | --- |
| V1 | 512.605 | V1 | -801.402 | -288.798 |

### Shifts

The mean of V's sums in V, weighted by atoms, is -288.798 eV. So V1's line lies at -289.158 − (-288.798) = -0.36 eV from it. The column without the hole is the same difference of the depths alone, and the error bar is how much that changes in LAK.

| Element | Reference | Mean of its sums (eV) |
| --- | --- | --- |
| V | V | -288.798 |
| Sr | SrPo | -121.527 |
| Po | SrPo | -322.722 |

| Line | Phase | Site | Atoms | Reference | Shift (eV) | That shell's level, without the hole (eV) | Own hole |
| --- | --- | --- | --- | --- | --- | --- | --- |
| V 2p | S1 | V1 | 1 | V | -0.36 ± 0.13 | +0.20 | no |
| V 2p | S1 | V2 | 1 | V | -0.36 ± 0.14 | +0.20 | yes |
| V 2p | S1 | V3 | 1 | V | -0.32 ± 0.13 | +0.26 | yes |
| V 2p | S1 | V4 | 1 | V | -0.38 ± 0.13 | +0.20 | no |
| Sr 3d | S1 | Sr1 | 1 | SrPo | +0.30 ± 0.02 | +0.58 | yes |
| Sr 3d | S1 | Sr2 | 1 | SrPo | +0.31 ± 0.02 | +0.59 | no |
| Sr 3d | S1 | Sr3 | 1 | SrPo | +0.30 ± 0.02 | +0.58 | no |
| Sr 3d | S1 | Sr4 | 1 | SrPo | +0.16 ± <0.01 | +0.45 | yes |
| Po 4f | S1 | Po1 | 1 | SrPo | +0.50 ± 0.04 | +1.36 | yes |
| Po 4f | S1 | Po2 | 1 | SrPo | +0.62 ± 0.04 | +1.47 | no |
| Po 4f | S1 | Po3 | 1 | SrPo | +0.48 ± 0.05 | +1.33 | no |
| Po 4f | S1 | Po4 | 1 | SrPo | +0.63 ± 0.03 | +1.48 | no |
| Po 4f | S1 | Po5 | 1 | SrPo | +0.52 ± 0.03 | +1.38 | no |
| Po 4f | S1 | Po6 | 1 | SrPo | +0.65 ± 0.03 | +1.51 | no |
| Po 4f | S1 | Po7 | 1 | SrPo | +0.52 ± 0.04 | +1.38 | no |
| Po 4f | S1 | Po8 | 1 | SrPo | +0.63 ± 0.03 | +1.49 | no |
| Po 4f | S1 | Po9 | 1 | SrPo | -0.33 ± 0.05 | +0.11 | no |
| Po 4f | S1 | Po10 | 1 | SrPo | -0.30 ± 0.06 | +0.14 | no |
| Po 4f | S1 | Po11 | 1 | SrPo | -0.38 ± 0.05 | +0.06 | yes |
| Po 4f | S1 | Po12 | 1 | SrPo | -0.31 ± 0.05 | +0.13 | no |
| Po 4f | Po | Po1 | 3 | SrPo | +1.34 ± 0.04 | +2.12 | yes |

The spacing of two elements' lines needs no valence top, and no correction for images while both holes stay compact, so its change from a competing phase is the surer mark. Its error bar is how much the same change, taken from the depths alone, differs in LAK.

| Lines | Phase | Competing phase | Difference of the mean sums (eV) | The same in the competing phase (eV) | Change (eV) |
| --- | --- | --- | --- | --- | --- |
| Po 4f − Sr 3d | S1 | SrPo | -201.192 | -201.194 | +0.00 ± 0.01 |

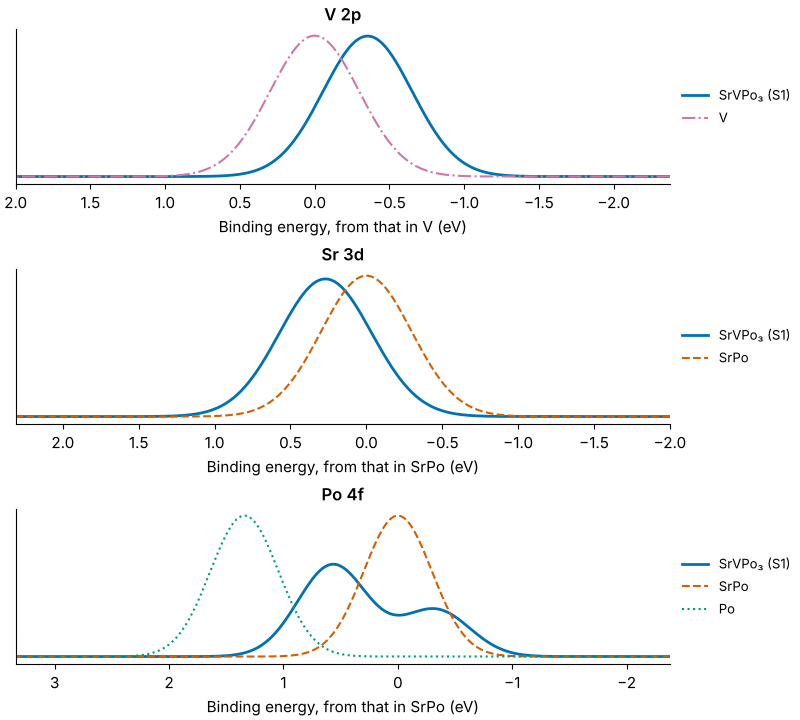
The core-level photoemission lines of SrVPo3 (S1) and of its competing phases, with a core hole, in r²SCAN. Each crystal's energies are counted from its own valence top, or Fermi level if it has no gap, so unless both are metals, an offset between two crystals' lines includes the difference between those zeros. Each panel's zero is the mean line of the phase that its axis names. Lines are drawn 0.7 eV wide, without spin–orbit partners or satellites.

Each is the whole time from the start to the converged result. Like runs can differ several times over from one machine to another.

```
```

Further known sources of error: a numerical error that none of the above covers.

